# Simulated properties of Ce2CuSi3S9F, polymorph S6

The nominal charges in Ce2CuSi3S9F are Ce +3, Cu +1, Si +4, S -2 and F -1. A structure search gave the polymorphs and their orderings their names. “The learned potential” is the interatomic potential of that search. Our DFT code, like VASP, is a plane-wave DFT code. r²SCAN+EpsX is a hybrid whose share of exact exchange is set by the crystal's calculated ε∞. These logs supplement a report on the compound, whose other calculations supply the inputs that aren't derived here.

S6, an ordered state, as relaxed in r²SCAN+rVV10 with no U, in fractional coordinates:
P1; a 5.699, b 12.483, c 15.704, α 110.2, β 96.7, γ 92.6
Ce 0.119 0.362 0.898
Ce 0.759 0.948 0.104
Ce 0.464 0.363 0.564
Ce 0.071 0.949 0.771
Ce 0.795 0.364 0.231
Ce 0.405 0.948 0.437
Si 0.662 0.149 0.985
Si 0.367 0.567 0.179
Si 0.098 0.741 0.925
Si 0.999 0.148 0.650
Si 0.566 0.561 0.849
Si 0.591 0.745 0.596
Si 0.336 0.146 0.315
Si 0.039 0.567 0.510
Si 0.926 0.746 0.262
Cu 0.527 0.250 0.796
Cu 0.863 0.245 0.456
Cu 0.195 0.247 0.125
S 0.254 0.854 0.050
S 0.198 0.562 0.057
S 0.904 0.298 0.036
S 0.374 0.157 0.887
S 0.748 0.581 0.179
S 0.187 0.575 0.845
S 0.633 0.433 0.906
S 0.832 0.999 0.941
S 0.838 0.146 0.765
S 0.545 0.848 0.726
S 0.664 0.539 0.725
S 0.244 0.297 0.702
S 0.716 0.158 0.551
S 0.741 0.721 0.949
S 0.960 0.724 0.614
S 0.986 0.432 0.560
S 0.167 0.997 0.608
S 0.180 0.145 0.432
S 0.883 0.857 0.390
S 0.871 0.563 0.388
S 0.576 0.296 0.367
S 0.048 0.160 0.220
S 0.421 0.580 0.514
S 0.292 0.720 0.286
S 0.313 0.432 0.230
S 0.495 0.993 0.271
S 0.513 0.145 0.102
F 0.885 0.814 0.189
F 0.109 0.802 0.848
F 0.535 0.816 0.526
Ce has 8 S/F at 2.52–3.20 Å; Si has 4 S/F at 1.65–2.18 Å; Cu has 4 S at 2.24–2.35 Å.
By those neighbours, the Ce polyhedra share corners and edges with one another and form sheets; the Si polyhedra share corners with one another and form isolated groups and chains; no two Cu share an anion. All the bonds between cations and anions together form a three-dimensional network.

A calculation below may use another cell or other axes, or relax the structure again.

## Magnetism of Ce2CuSi3S9F, polymorph S6

These runs look for the magnetic ground state. They fix a Hubbard U, try several fillings of the open shells, and go on to compare spin orders where there are any to compare.

Starting structure, polymorph S6, as r²SCAN+rVV10 relaxed it
atoms  volume (Å³ an atom)
48     21.597

Our DFT code, linear response in r²SCAN+U, polymorph S6, in a first state, with U in = Ce 4.0 eV, cell repeated 2×1×1
Crystal: 96 atoms, lattice volume = 2073.316 Å³
The response gave no U.

Mean energy of the shell's filled levels (eV), polymorph S6, and the U at which r²SCAN+U meets HSE06: U in + (HSE06 − at U in) / (at U in + 1 − at U in)
element  measured from                      HSE06  at U in  at U in + 1  U (eV)
Ce       the mean of the filled S p levels  1.844  0.987    0.456        2.39

Our DFT code, linear response in r²SCAN+U, polymorph S6, in the lowest state of the search below, with U in = Ce 2.39 eV, cell repeated 2×1×1
Crystal: 96 atoms, lattice volume = 2073.316 Å³
The response gave no U.

Mean energy of the shell's filled levels (eV), polymorph S6, and the U at which r²SCAN+U meets HSE06: U in + (HSE06 − at U in) / (at U in + 1 − at U in)
element  measured from                      HSE06  at U in  at U in + 1  U (eV)
Ce       the mean of the filled S p levels  1.843  1.854    1.316        2.41

U by element, polymorph S6. The U used comes from the state before the last search, as the mean over that element's sites, and the last column is how far it moves when recalculated in that search's lowest state
element  U used (eV)  from              change (eV)
Ce       2.39         matched to HSE06  0.02

Occupation-matrix control in r²SCAN+U, polymorph S6, Ce with 1 electrons: 11 of 11 starts converged, and the lowest 11 end within 1 meV an ion of each other. Heights are counted from the state that the search began with, which lies below them all.

above lowest (eV an ion)  gap (eV)  moments (μB)
0.0001                    2.01      Ce |m| 0.97 to 0.99

The routes to the ground state at that U, polymorph S6. Each is named for its start, which the run is free to leave. The fillings tried have the nominal charge's count of electrons, or one within an electron of it. Where none of them beat the state that the search began with, an element's lowest filling is that state's
route                          E (eV)         gap (eV)  moments (μB)
lowest of all                  -92127.46744   2.013     Ce +0.99,+0.97,+0.99,-0.97,-0.98,-0.98
each element's lowest filling  -92127.46691   2.008     Ce +0.99,+0.97,+0.99,+0.97,+0.98,+0.97
Our code's search              -92127.46744   2.013     Ce +0.99,+0.97,+0.99,-0.97,-0.98,-0.98
U-ramping                      not converged            none

The state that goes on, after relaxation of the cell and atoms in r²SCAN+U+D4, polymorph S6
state      atoms  volume (Å³ an atom)  space group  E (eV)        gap (eV)  moments (μB)
filling 1  48     21.768               P1           -92132.96324  1.929     Ce +0.99,+0.97,+0.99,+0.97,+0.99,+0.98

The primitive cell to which the supercells and wavevectors below refer, and its spins, polymorph S6
a =   5.7112   0.0183  -0.0123  (Å; length 5.711)
b =  -0.6003  12.5087  -0.0094  (Å; length 12.523)
c =  -1.7819  -5.5506  14.6320  (Å; length 15.751)
element  fractional position   moment (μB)
Ce       0.1201 0.3629 0.8986  +0.99
Ce       0.7579 0.9484 0.1038  +0.97
Ce       0.4651 0.3629 0.5643  +0.99
Ce       0.0703 0.9490 0.7714  +0.97
Ce       0.7954 0.3650 0.2315  +0.98
Ce       0.4100 0.9478 0.4377  +0.98

Collinear spin orders in r²SCAN+U, polymorph S6, with the occupation matrices held (which in tests changed such energies by up to about a third): the lowest 14 of 31, each against parallel spins in its own supercell (rows of the matrix on the primitive cell)
supercell    spins         above parallel (meV a primitive cell)  gap (eV)
110/020/001  uuduuddduddu  -0.730                                 1.94
200/010/001  uddduuduuudd  -0.685                                 1.93
101/010/002  uddduuduuudd  -0.624                                 1.93
101/011/002  uuduuddduddu  -0.576                                 1.93
110/020/001  uddduuduuudd  -0.551                                 1.94
110/020/001  udduudduuddu  -0.506                                 1.93
110/020/001  uuuuuudddddd  -0.485                                 1.93
100/010/001  uuuddd        -0.478                                 1.93
110/020/001  uuuududdddud  -0.463                                 1.93
110/020/001  ududddduduuu  -0.455                                 1.93
110/020/001  uudduudduudd  -0.444                                 1.93
110/020/001  uudddddduuuu  -0.433                                 1.93
100/010/001  uuuudd        -0.427                                 1.93
100/010/001  uddduu        -0.427                                 1.93

The order that is called the lowest from here on, polymorph S6
uuduuddduddu in 110/020/001

Heisenberg fit, E = −Σ J s·s′ over pairs of unit spins within 7.75 Å, polymorph S6: 31 orders, rms energy 0.428 meV, rms miss of an order that is left out 0.063 meV
pair   distance (Å)  pairs a cell  J (meV)         error (meV)
Ce–Ce  4.85–4.88     3             -0.034          0.005
Ce–Ce  5.71–5.75     8             -0.016          0.002
Ce–Ce  5.78–5.81     2             -0.031          0.006
Ce–Ce  5.83–5.84     2             -0.016          0.007
Ce–Ce  6.08–6.13     5             -0.005          0.003
Ce–Ce  6.17–6.17     1             -0.006          0.009
Ce–Ce  7.32–7.35     3             not determined
Ce–Ce  7.38–7.42     6             -0.003          0.002
Ce–Ce  7.44–7.48     2             not determined
Ce–Ce  7.49–7.49     1             not determined
Ce–Ce  7.61–7.63     2             not determined
Ce–Ce  7.70–7.73     4             not determined

Our DFT code, HSE06, polymorph S6, the lowest order, run in supercell 110/020/001
Crystal: 96 atoms, lattice volume = 2089.715 Å³
Magnetization: 0.0000 μB (348.0000 up, 348.0000 down)
Absolute magnetization: 12.8069 μB (∫|ρ↑−ρ↓|, with the PAW one-centre terms)
E sigma→0 (E₀):  -183847.519214 eV

Our DFT code, HSE06, polymorph S6, a rival (uddduuduuudd in 110/020/001), run in supercell 110/020/001
Crystal: 96 atoms, lattice volume = 2089.715 Å³
Magnetization: 0.0000 μB (348.0000 up, 348.0000 down)
Absolute magnetization: 12.8391 μB (∫|ρ↑−ρ↓|, with the PAW one-centre terms)
E sigma→0 (E₀):  -183847.519158 eV

That rival above the lowest order, polymorph S6. It is the closest among the orders that fit one supercell with the lowest, kept their moments before the hybrid and differ from it in the fitted pairs' alignments. The hybrid's difference is rounded to a hundredth of a meV
functional  meV a primitive cell
r²SCAN+U    0.179
HSE06       0.030
other orders that lie below that rival in r²SCAN+U and weren't run in HSE06: 3, the nearest within 0.045 meV of the lowest

Classical Monte Carlo on the fitted couplings, without anisotropy, polymorph S6. Those that aren't determined keep the damped fit's own values. The order parameter m is the root of the spins' share in their strongest wavevector, and the other columns are the largest cell's. χ is from the net moment's mean square with nothing subtracted, so in a cell with a net moment it grows with the cell
T (K)   m, 384 spins  m, 1440 spins  m, 4608 spins  C (k_B a spin)  χ (μB/T a spin)  net moment / saturation  wavevector
0.0491  0.869         0.864          0.867          1.10            0.172            0.003                    0.5 0 0
0.0651  0.816         0.809          0.827          1.02            0.211            0.003                    0.5 0 0
0.0864  0.769         0.760          0.755          0.97            0.193            0.004                    0.5 0 0
0.115   0.676         0.638          0.661          1.19            0.205            0.005                    0.5 0 0
0.152   0.556         0.458          0.458          1.39            0.216            0.005                    0.5 0 0
0.202   0.356         0.224          0.132          1.32            0.233            0.006                    0.5 0.25 0
0.268   0.268         0.154          0.094          0.70            0.223            0.007                    0.5 0.125 0
0.356   0.244         0.138          0.082          0.47            0.231            0.008                    0.438 0.125 0

Peaks in that Monte Carlo, polymorph S6
spins  peak of m's variance (K)  maximum of smoothed C (K)  its height (k_B a spin)
384    0.13                      0.202                      1.45
1440   0.14                      0.175                      1.72
4608   0.16                      0.175                      1.62
peak of m's variance for 8 sets of couplings drawn from the fit's errors, each cooled through half as many temperatures, 384 spins (K): 0.06, 0.19, 0.23, 0.07, 0.1, 0.2, 0.14, 0.19
their standard deviation (K): 0.06
m at the lowest temperature (0.0103 K), from the smallest cell to the largest: 0.968, 0.973, 0.974
the largest cell's strongest wavevector at the 39 temperatures below the peak: 0.5 0 0 at 39
its highest m there: 0.974

The lowest order after its own relaxation in r²SCAN+U+D4, polymorph S6. A supercell has its own k-mesh, so this energy doesn't compare with the primitive cell's
state         atoms  volume (Å³ an atom)  space group  E (eV)         gap (eV)  moments (μB)
lowest order  96     21.768               P1           -184265.92836  1.946     Ce |m| 0.97 to 0.99



Our DFT code, the run with spin–orbit coupling, polymorph S6. Fully relativistic potentials give this energy a zero of its own.
r²SCAN+U gives a shell that isn't half full too little orbital moment, in an f shell by several times, so its orbital and total moments here are unreliable
Magnetization: |M| = 0.0000 μB,  M = (+0.0000, +0.0000, -0.0000) μB
E sigma→0 (E₀):  -184049.666526 eV
Magnetization: |M| = 0.0000 μB,  M = (+0.0000, -0.0000, +0.0000) μB
E sigma→0 (E₀):  -184049.666536 eV
--- Hubbard shell moments (per corrected site; Tr N in electrons; μ in μ_B) ---
  shell 0 (Ce): Tr N=1.1645  μ_S=(+0.9996, +0.0001, -0.0002)  μ_L=(-0.1959, -0.0005, +0.0071)  μ=(+0.8037, -0.0004, +0.0069)
  shell 1 (Ce): Tr N=1.1495  μ_S=(-1.0048, -0.0002, -0.0000)  μ_L=(+0.2023, +0.0012, +0.0015)  μ=(-0.8025, +0.0010, +0.0015)
  shell 2 (Ce): Tr N=1.1602  μ_S=(+0.9995, -0.0000, -0.0000)  μ_L=(-0.2018, +0.0004, +0.0061)  μ=(+0.7977, +0.0004, +0.0061)
  shell 3 (Ce): Tr N=1.1499  μ_S=(-1.0044, -0.0001, -0.0000)  μ_L=(+0.2035, +0.0024, -0.0009)  μ=(-0.8009, +0.0023, -0.0010)
  shell 4 (Ce): Tr N=1.1633  μ_S=(-0.9994, -0.0000, +0.0001)  μ_L=(+0.2036, +0.0025, -0.0111)  μ=(-0.7958, +0.0025, -0.0110)
  (the other shells' lines are left out)

Our DFT code, high-frequency dielectric tensor by linear response in HSE06, polymorph S6, and the hybrid's share of exact exchange
  5.103   -0.029    0.003
 -0.029    4.864    0.264
  0.003    0.264    5.185
3 / trace = 3 / 15.152 = 0.198
Our DFT code warned that the k-mesh looks too coarse for this response.

On the structure relaxed in r2SCAN+EpsX+D4, polymorph S6 (96 atoms, P1, 21.563 Å³ an atom). The gaps are between the points of a coarse k-mesh, and so are upper limits
method and order                E (eV)         gap (eV)  net moment (μB)  moments (μB)
r2SCAN+EpsX+D4, lowest order    -184243.55387  3.625     0.0              Ce |m| 0.97 to 0.99
r2SCAN+EpsX+D4, parallel spins  -184243.55267  3.554     12.0             Ce |m| 0.97 to 0.99
HSE06+D4, lowest order          -183874.77089  3.111     0.0              Ce |m| 0.96 to 0.98

The lowest order's own cell after that relaxation, and its moments over 0.3 μB, polymorph S6
a =  11.3765   0.0311  -0.0130  (Å; length 11.377)
b =  -5.0844 -12.5039   0.0216  (Å; length 13.498)
c =   1.7574   5.5465 -14.5775  (Å; length 15.696)
element  fractional position   moment (μB)
Ce       0.8784 0.6367 0.1006  +0.99
Ce       0.9061 0.0521 0.8962  +0.97
Ce       0.0518 0.6372 0.4349  -0.99
Ce       0.5614 0.0515 0.2288  +0.97
Ce       0.2158 0.6351 0.7678  +0.99
Ce       0.7319 0.0527 0.5622  -0.98
Ce       0.3784 0.6367 0.1006  -0.99
Ce       0.4061 0.0521 0.8962  -0.97
Ce       0.5518 0.6372 0.4349  +0.99
Ce       0.0614 0.0515 0.2288  -0.97
Ce       0.7158 0.6351 0.7678  -0.99
Ce       0.2319 0.0527 0.5622  +0.98

### Limits

An order is the lowest only among the collinear ones that were tried, and on the one state of the open shells that they started from. Any temperature is for classical spins with fitted couplings. For an open f shell that isn't half filled, those leave out the shell's large anisotropy, and the temperature is no prediction.

## Thermal expansion and heat capacity of polymorph S6

The phonons here are calculated in the learned interatomic potential that was used for the structure search.

A harmonic crystal doesn't expand. A real one does because its frequencies change with strain, so that straining it can lower the phonons' free energy at the cost of some elastic energy. Two routes are taken. The first expands to first order about the static structure, which gives every direction. The second finds the least of the free energy over several volumes, which also gives the bulk modulus against temperature, but it keeps the static shape of the cell at each volume. Neither includes the change of frequency that the phonons' own amplitudes bring.

### Polymorph S6

The structure (P1, 48 atoms) was taken from DFT and relaxed again in the learned potential, since phonons need a structure at rest in the forces that are used. Its volume went from 21.597 to 21.349 Å³ per atom, a change of −1.1%, and the furthest that an atom moved within the cell was 0.085 Å. The conventional cell is then a = 5.678, b = 12.454 and c = 15.614 Å, with α = 110.3°, β = 96.3° and γ = 92.9°.

The force constants come from moving each of the 48 atoms of the primitive cell by ±0.02 Å along three axes, in a supercell of 2016 atoms whose shortest repeat is 36.9 Å. On a mesh of 12×6×4 wave vectors, which avoids Γ, the frequencies reach 22.07 THz and average 7.86 THz. The lowest is 0.30 THz, so none is imaginary.

The mesh's modes are spread as follows, per atom of the crystal. Each mode is divided among the elements by their shares of its kinetic energy.

| Frequency (THz) | All | F | Si | S | Cu | Ce |
| --- | --- | --- | --- | --- | --- | --- |
| 0.00 to 0.74 | 0.0039 | 0.0001 | 0.0004 | 0.0015 | 0.0004 | 0.0015 |
| 0.74 to 1.47 | 0.0483 | 0.0015 | 0.0039 | 0.0184 | 0.0088 | 0.0158 |
| 1.47 to 2.21 | 0.2224 | 0.0089 | 0.0124 | 0.0770 | 0.0524 | 0.0716 |
| 2.21 to 2.94 | 0.2794 | 0.0127 | 0.0149 | 0.1045 | 0.0424 | 0.1048 |
| 2.94 to 3.68 | 0.2720 | 0.0166 | 0.0216 | 0.1329 | 0.0183 | 0.0825 |
| 3.68 to 4.42 | 0.1811 | 0.0120 | 0.0200 | 0.0894 | 0.0191 | 0.0406 |
| 4.42 to 5.15 | 0.1632 | 0.0057 | 0.0234 | 0.1063 | 0.0101 | 0.0178 |
| 5.15 to 5.89 | 0.1774 | 0.0168 | 0.0213 | 0.1171 | 0.0081 | 0.0142 |
| 5.89 to 6.62 | 0.1900 | 0.0063 | 0.0216 | 0.1479 | 0.0065 | 0.0076 |
| 6.62 to 7.36 | 0.2092 | 0.0141 | 0.0292 | 0.1513 | 0.0068 | 0.0078 |
| 7.36 to 8.09 | 0.1907 | 0.0172 | 0.0232 | 0.1412 | 0.0043 | 0.0048 |
| 8.09 to 8.83 | 0.1419 | 0.0198 | 0.0178 | 0.0998 | 0.0024 | 0.0022 |
| 8.83 to 9.57 | 0.1081 | 0.0120 | 0.0117 | 0.0804 | 0.0020 | 0.0019 |
| 9.57 to 10.30 | 0.0598 | 0.0000 | 0.0027 | 0.0508 | 0.0054 | 0.0008 |
| 10.30 to 11.04 | 0.0027 | 0.0000 | 0.0001 | 0.0023 | 0.0003 | 0.0001 |
| 11.04 to 11.77 | 0.0208 | 0.0010 | 0.0032 | 0.0165 | 0.0000 | 0.0001 |
| 11.77 to 12.51 | 0.0982 | 0.0016 | 0.0063 | 0.0899 | 0.0002 | 0.0002 |
| 12.51 to 13.25 | 0.0268 | 0.0016 | 0.0039 | 0.0212 | 0.0000 | 0.0001 |
| 13.25 to 13.98 | 0.0417 | 0.0024 | 0.0039 | 0.0354 | 0.0000 | 0.0001 |
| 13.98 to 14.72 | 0.0208 | 0.0001 | 0.0095 | 0.0112 | 0.0000 | 0.0000 |
| 14.72 to 15.45 | 0.1042 | 0.0005 | 0.0528 | 0.0507 | 0.0000 | 0.0001 |
| 15.45 to 16.19 | 0.1317 | 0.0004 | 0.0793 | 0.0517 | 0.0000 | 0.0002 |
| 16.19 to 16.92 | 0.0558 | 0.0004 | 0.0343 | 0.0211 | 0.0000 | 0.0001 |
| 16.92 to 17.66 | 0.0616 | 0.0002 | 0.0383 | 0.0230 | 0.0000 | 0.0001 |
| 17.66 to 18.40 | 0.0330 | 0.0010 | 0.0207 | 0.0112 | 0.0000 | 0.0000 |
| 18.40 to 19.13 | 0.0502 | 0.0007 | 0.0316 | 0.0178 | 0.0000 | 0.0000 |
| 19.13 to 19.87 | 0.0427 | 0.0002 | 0.0268 | 0.0157 | 0.0000 | 0.0000 |
| 21.34 to 22.08 | 0.0625 | 0.0337 | 0.0277 | 0.0011 | 0.0000 | 0.0000 |

#### Heat capacity and entropy

With x = hν/kT, a mode adds k·x²eˣ/(eˣ − 1)² to the heat capacity, k[x/(eˣ − 1) − ln(1 − e⁻ˣ)] to the entropy, and hν/2 + kT ln(1 − e⁻ˣ) to the free energy. These are averaged over the mesh, and given per atom. The mean square frequency is 90.36 THz², which corresponds to a Debye temperature of (h/k)·√(5⟨ν²⟩/3) = 589 K.

| T (K) | Free energy (meV) | Energy (meV) | Entropy (k) | Cv (k) | Cv (J/(g K)) |
| --- | --- | --- | --- | --- | --- |
| 0 | 48.74 | 48.74 | 0.0000 | 0.0000 | 0.0000 |
| 30 | 48.67 | 48.95 | 0.1115 | 0.2894 | 0.0523 |
| 40 | 48.52 | 49.29 | 0.2214 | 0.4846 | 0.0876 |
| 50 | 48.28 | 49.79 | 0.3501 | 0.6743 | 0.1219 |
| 75 | 47.15 | 51.71 | 0.7058 | 1.0941 | 0.1979 |
| 100 | 45.23 | 54.44 | 1.0681 | 1.4274 | 0.2582 |
| 125 | 42.55 | 57.81 | 1.4160 | 1.6895 | 0.3056 |
| 150 | 39.15 | 61.68 | 1.7432 | 1.8988 | 0.3434 |
| 200 | 30.33 | 70.57 | 2.3345 | 2.2059 | 0.3989 |
| 250 | 19.14 | 80.54 | 2.8503 | 2.4115 | 0.4361 |
| 300 | 5.86 | 91.26 | 3.3032 | 2.5519 | 0.4615 |
| 350 | −9.25 | 102.47 | 3.7044 | 2.6502 | 0.4793 |
| 400 | −26.00 | 114.05 | 4.0631 | 2.7208 | 0.4921 |
| 450 | −44.21 | 125.89 | 4.3867 | 2.7727 | 0.5015 |
| 500 | −63.76 | 137.93 | 4.6810 | 2.8118 | 0.5085 |
| 600 | −106.39 | 162.41 | 5.1988 | 2.8654 | 0.5182 |
| 700 | −153.15 | 187.26 | 5.6432 | 2.8993 | 0.5243 |
| 800 | −203.49 | 212.34 | 6.0319 | 2.9219 | 0.5284 |
| 900 | −256.98 | 237.60 | 6.3770 | 2.9378 | 0.5313 |
| 1000 | −313.29 | 262.96 | 6.6872 | 2.9493 | 0.5334 |

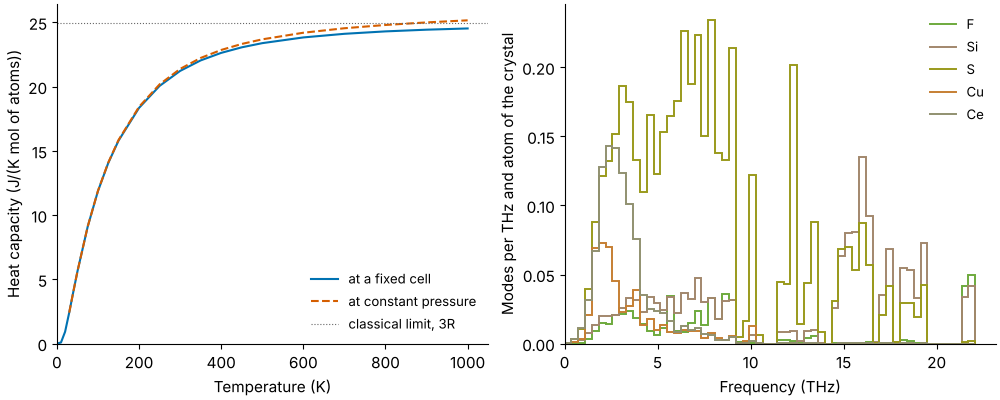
The lattice's heat capacity in S6 (left), and the density of the phonons from which it comes, divided among the elements by their shares of each mode's kinetic energy (right).

#### Stiffness

The cell was strained by ±0.6% in each of the six Voigt directions, with shears as engineering strains, and its atoms were relaxed each time. x, y and z are the Cartesian axes in which the conventional cell's unit vectors are a = (1.000, 0.000, 0.000), b = (−0.051, 0.999, 0.000), c = (−0.110, −0.352, 0.929). Stresses are in GPa, and positive in tension.

| Strain | xx | yy | zz | yz | xz | xy | Energy (meV/atom) | Largest shift (Å) |
| --- | --- | --- | --- | --- | --- | --- | --- | --- |
| +xx | 0.588 | 0.213 | 0.234 | 0.022 | −0.031 | −0.032 | 0.237 | 0.024 |
| −xx | −0.609 | −0.219 | −0.245 | −0.023 | 0.035 | 0.034 | 0.242 | 0.024 |
| +yy | 0.211 | 0.581 | 0.218 | 0.024 | −0.001 | −0.032 | 0.233 | 0.020 |
| −yy | −0.221 | −0.601 | −0.229 | −0.024 | −0.002 | 0.033 | 0.239 | 0.021 |
| +zz | 0.235 | 0.219 | 0.518 | 0.027 | −0.008 | 0.007 | 0.208 | 0.017 |
| −zz | −0.243 | −0.228 | −0.538 | −0.029 | 0.011 | −0.008 | 0.214 | 0.018 |
| +yz | 0.022 | 0.023 | 0.027 | 0.181 | 0.012 | 0.013 | 0.072 | 0.009 |
| −yz | −0.023 | −0.025 | −0.029 | −0.181 | −0.012 | −0.014 | 0.073 | 0.008 |
| +xz | −0.034 | 0.000 | −0.011 | 0.012 | 0.180 | 0.017 | 0.072 | 0.013 |
| −xz | 0.031 | −0.001 | 0.008 | −0.012 | −0.181 | −0.017 | 0.072 | 0.013 |
| +xy | −0.034 | −0.033 | 0.007 | 0.013 | 0.018 | 0.169 | 0.068 | 0.014 |
| −xy | 0.032 | 0.032 | −0.007 | −0.014 | −0.017 | −0.168 | 0.067 | 0.014 |

Each column of the stiffness is the difference between two such stresses over 0.012. So C₁₁ = (0.588 − (−0.609))/0.012 = 99.8 GPa. Making the matrix symmetric and giving it the relaxed structure's symmetry changes no entry by more than 0.1 GPa.

| C (GPa) | xx | yy | zz | yz | xz | xy |
| --- | --- | --- | --- | --- | --- | --- |
| xx | 99.8 | 36.0 | 39.9 | 3.8 | −5.4 | −5.5 |
| yy | 36.0 | 98.5 | 37.3 | 4.0 | 0.1 | −5.4 |
| zz | 39.9 | 37.3 | 87.9 | 4.7 | −1.6 | 1.2 |
| yz | 3.8 | 4.0 | 4.7 | 30.2 | 2.1 | 2.3 |
| xz | −5.4 | 0.1 | −1.6 | 2.1 | 30.1 | 2.9 |
| xy | −5.5 | −5.4 | 1.2 | 2.3 | 2.9 | 28.1 |

Its least eigenvalue is 25.1 GPa, so it resists every strain. Its inverse is the compliance S, and one over the sum of S's upper left nine entries is the static bulk modulus under even pressure, 55.7 GPa.

#### Grüneisen parameters

The force constants were calculated again in each of the twelve strained cells. A mode with eigenvector e and angular frequency ω then has γᵢ = −⟨e|∂D/∂εᵢ|e⟩/(2ω²) = −∂ln ω/∂εᵢ, where D is the dynamical matrix, and its volume parameter is the mean of γ along x, y and z. The optical modes at Γ are these. Modes within 0.005 THz share their mean. No separate long-range electric term is added to the phonons, so the splitting of longitudinal from transverse optical modes is missing at Γ and rough near it.

| Mode | THz | Mostly | γ xx | γ yy | γ zz | γ volume |
| --- | --- | --- | --- | --- | --- | --- |
| 4 | 1.49 | S 44% | −1.49 | −0.68 | 0.75 | −0.48 |
| 5 | 1.51 | S 37% | −0.84 | 0.14 | 0.36 | −0.11 |
| 6 | 1.58 | S 36% | 0.42 | 0.67 | 0.44 | 0.51 |
| 7 | 1.67 | S 41% | 0.50 | −0.57 | −0.42 | −0.16 |
| 8 | 1.69 | S 35% | 0.54 | 0.43 | 0.47 | 0.48 |
| 9 | 1.76 | Cu 47% | 0.63 | 1.57 | −0.28 | 0.64 |
| 10 | 1.87 | Ce 52% | 0.58 | −0.04 | 0.97 | 0.50 |
| 11 | 1.90 | Ce 50% | 1.15 | 0.39 | 0.38 | 0.64 |
| 12 | 1.93 | Ce 41% | 0.86 | 1.35 | 0.52 | 0.91 |
| 13 | 2.01 | S 42% | 0.17 | −0.50 | 0.72 | 0.13 |
| 14 | 2.02 | S 36% | 0.54 | 0.51 | 0.94 | 0.66 |
| 15 | 2.11 | Ce 32% | 1.03 | 0.75 | 0.63 | 0.80 |
| 16 | 2.15 | Ce 64% | 1.35 | 0.56 | 0.70 | 0.87 |
| 17 | 2.17 | Ce 44% | 0.71 | 0.80 | 0.99 | 0.83 |
| 18 | 2.33 | S 44% | 1.51 | 0.71 | −0.06 | 0.72 |
| 19 | 2.39 | S 41% | 0.76 | 1.21 | 0.39 | 0.79 |
| 20 | 2.48 | Ce 37% | 1.11 | 0.51 | 0.75 | 0.79 |
| 21 | 2.52 | S 39% | 0.60 | 0.63 | 0.22 | 0.48 |
| 22 | 2.57 | Cu 42% | 0.27 | 0.55 | 0.60 | 0.47 |
| 23 | 2.59 | S 54% | 0.46 | 0.73 | 0.44 | 0.54 |
| 24 | 2.67 | S 37% | 0.52 | 0.55 | 0.96 | 0.68 |
| 25 | 2.75 | Ce 45% | 0.19 | 0.27 | 1.01 | 0.49 |
| 26 | 2.78 | S 46% | 1.96 | 0.91 | 1.61 | 1.49 |
| 27 | 2.85 | S 41% | 0.84 | 1.48 | 1.65 | 1.32 |
| 28 | 2.94 | S 44% | 0.96 | 2.13 | 0.83 | 1.31 |
| 29 | 2.97 | Ce 39% | 1.36 | 1.62 | 1.16 | 1.38 |
| 30 | 3.01 | S 42% | 0.54 | 1.09 | 0.81 | 0.81 |
| 31 | 3.12 | S 60% | 0.73 | 1.65 | 1.00 | 1.13 |
| 32 | 3.15 | S 58% | 1.03 | 1.17 | 0.77 | 0.99 |
| 33 | 3.19 | S 75% | 0.34 | 1.36 | 0.85 | 0.85 |
| 34 | 3.31 | S 64% | 0.63 | 1.25 | 0.90 | 0.92 |
| 35 | 3.33 | S 44% | 1.20 | 1.23 | 1.46 | 1.30 |
| 36 | 3.38 | S 55% | 1.32 | 1.81 | 1.02 | 1.39 |
| 37 | 3.50 | S 44% | 1.43 | 1.29 | 1.26 | 1.33 |
| 38 | 3.56 | S 50% | 1.49 | 0.93 | 1.22 | 1.21 |
| 39 | 3.58 | S 41% | 1.62 | 1.26 | 2.05 | 1.64 |
| 40 | 3.64 | S 36% | 1.66 | 1.58 | 1.60 | 1.61 |
| 41 | 3.69 | S 50% | 1.88 | 2.36 | 1.35 | 1.86 |
| 42 | 3.72 | S 54% | 1.64 | 1.36 | 1.45 | 1.48 |
| 43 | 3.82 | S 50% | 1.75 | 1.85 | 1.28 | 1.63 |
| 44 | 3.88 | S 42% | 1.38 | 1.85 | 1.45 | 1.56 |
| 45 | 3.98 | S 38% | 1.74 | 2.11 | 1.34 | 1.73 |
| 46 | 4.04 | Ce 43% | 1.64 | 1.42 | 1.57 | 1.54 |
| 47 | 4.11 | S 44% | 1.04 | 1.83 | 1.52 | 1.46 |
| 48 | 4.40 | S 60% | 1.46 | 1.86 | 1.22 | 1.51 |
| 49 | 4.43 | S 58% | 1.10 | 1.29 | 1.43 | 1.27 |
| 50 | 4.51 | S 63% | 1.20 | 1.81 | 1.25 | 1.42 |
| 51 | 4.59 | S 74% | 1.56 | 1.55 | 1.14 | 1.42 |
| 52 | 4.63 | S 72% | 1.30 | 1.49 | 1.09 | 1.29 |
| 53 | 4.72 | S 64% | 1.05 | 1.26 | 1.27 | 1.19 |
| 54 | 4.85 | S 63% | 0.95 | 1.83 | 1.09 | 1.29 |
| 55 | 4.92 | S 72% | 1.63 | 2.52 | 1.45 | 1.87 |
| 56 | 5.20 | S 68% | 0.69 | 1.43 | 1.64 | 1.25 |
| 57 | 5.24 | S 67% | 0.59 | 1.27 | 1.64 | 1.17 |
| 58 | 5.32 | S 61% | 0.47 | 1.09 | 1.15 | 0.90 |
| 59 | 5.35 | S 60% | 0.43 | 1.12 | 1.05 | 0.87 |
| 60 | 5.40 | S 65% | 0.51 | 1.28 | 1.26 | 1.02 |
| 61 | 5.48 | S 62% | 1.10 | 1.05 | 0.95 | 1.03 |
| 62 | 5.55 | S 57% | 0.76 | 0.96 | 0.89 | 0.87 |
| 63 | 5.66 | S 58% | 1.14 | 1.02 | 0.93 | 1.03 |
| 64 | 5.71 | S 64% | 1.32 | 1.00 | 1.38 | 1.23 |
| 65 | 5.83 | S 64% | 1.21 | 1.24 | 1.60 | 1.35 |
| 66 | 6.09 | S 70% | 1.02 | 0.69 | 0.82 | 0.84 |
| 67 | 6.21 | S 81% | 1.73 | 1.27 | 0.84 | 1.28 |
| 68 | 6.26 | S 80% | 1.62 | 1.26 | 0.77 | 1.22 |
| 69 | 6.38 | S 81% | 1.02 | 0.96 | 1.20 | 1.06 |
| 70 | 6.40 | S 78% | 0.67 | 1.04 | 1.22 | 0.98 |
| 71 | 6.43 | S 78% | 0.89 | 1.09 | 1.30 | 1.10 |
| 72 | 6.48 | S 79% | 0.92 | 1.17 | 1.07 | 1.06 |
| 73 | 6.60 | S 77% | 1.04 | 1.27 | 0.89 | 1.07 |
| 74 | 6.67 | S 77% | 1.39 | 1.31 | 1.23 | 1.31 |
| 75 | 6.70 | S 78% | 1.11 | 1.12 | 1.03 | 1.08 |
| 76 | 6.81 | S 82% | 1.04 | 0.81 | 1.77 | 1.21 |
| 77 | 6.97 | S 80% | 0.96 | 0.93 | 1.02 | 0.97 |
| 78 | 6.98 | S 72% | 1.45 | 1.10 | 0.86 | 1.13 |
| 79 | 7.04 | S 73% | 1.01 | 1.01 | 0.91 | 0.98 |
| 80 | 7.06 | S 65% | 1.16 | 1.34 | 0.79 | 1.10 |
| 81 | 7.08 | S 58% | 1.25 | 1.16 | 0.62 | 1.01 |
| 82 | 7.24 | S 61% | 1.36 | 0.94 | 0.63 | 0.98 |
| 83 | 7.24 | S 77% | 0.76 | 0.90 | 0.86 | 0.84 |
| 84 | 7.27 | S 75% | 0.61 | 0.92 | 0.94 | 0.82 |
| 85 | 7.34 | S 75% | 0.72 | 0.80 | 0.95 | 0.82 |
| 86 | 7.38 | S 78% | 0.96 | 0.63 | 0.73 | 0.77 |
| 87 | 7.50 | S 75% | 0.73 | 0.72 | 1.09 | 0.85 |
| 88 | 7.63 | S 81% | 0.36 | 0.48 | 0.76 | 0.53 |
| 89 | 7.70 | S 82% | 0.55 | 0.61 | 1.03 | 0.73 |
| 90 | 7.77 | S 62% | 1.36 | 0.61 | 0.58 | 0.85 |
| 91 | 7.79 | S 68% | 1.23 | 0.75 | 0.69 | 0.89 |
| 92 | 7.82 | S 78% | 0.60 | 0.69 | 1.25 | 0.85 |
| 93 | 7.87 | S 58% | 1.00 | 0.53 | 0.52 | 0.68 |
| 94 | 8.33 | S 87% | 0.65 | 0.66 | 0.65 | 0.65 |
| 95 | 8.37 | S 87% | 0.74 | 0.76 | 0.67 | 0.72 |
| 96 | 8.39 | S 88% | 0.71 | 0.80 | 0.71 | 0.74 |
| 97 | 8.77 | S 55% | 0.52 | 0.41 | 0.40 | 0.44 |
| 98 | 8.81 | S 72% | 0.74 | 0.72 | 0.77 | 0.74 |
| 99 | 8.82 | S 60% | 0.60 | 0.43 | 0.34 | 0.45 |
| 100 | 8.90 | S 67% | 0.38 | 0.17 | 0.31 | 0.29 |
| 101 | 8.94 | S 69% | 0.48 | 0.22 | 0.33 | 0.34 |
| 102 | 8.96 | S 59% | 0.33 | 0.21 | 0.46 | 0.33 |
| 103 | 9.06 | S 81% | 0.93 | 0.81 | 1.00 | 0.91 |
| 104 | 9.15 | S 85% | 0.95 | 0.85 | 1.13 | 0.98 |
| 105 | 9.19 | S 59% | 0.51 | 0.60 | 0.18 | 0.43 |
| 106 | 10.08 | S 83% | 1.81 | 1.06 | 0.85 | 1.24 |
| 107 | 10.17 | S 84% | 1.71 | 1.21 | 0.88 | 1.27 |
| 108 | 10.25 | S 83% | 1.81 | 1.11 | 0.94 | 1.29 |
| 109 | 11.60 | S 78% | 0.94 | 0.43 | 0.53 | 0.63 |
| 110 | 11.61 | S 79% | 1.03 | 0.61 | 0.59 | 0.74 |
| 111 | 11.67 | S 80% | 0.86 | 0.44 | 0.65 | 0.65 |
| 112 | 12.27 | S 98% | 0.69 | 0.60 | 0.67 | 0.65 |
| 113 | 12.42 | S 98% | 0.66 | 0.60 | 0.67 | 0.64 |
| 114 | 12.48 | S 98% | 0.68 | 0.66 | 0.71 | 0.68 |
| 115 | 13.52 | S 88% | 0.30 | 0.47 | 0.27 | 0.35 |
| 116 | 13.56 | S 87% | 0.26 | 0.58 | 0.31 | 0.38 |
| 117 | 13.65 | S 88% | 0.24 | 0.48 | 0.33 | 0.35 |
| 118 | 14.37 | S 54% | 0.99 | 0.69 | 0.93 | 0.87 |
| 119 | 14.59 | S 55% | 0.93 | 0.65 | 1.04 | 0.87 |
| 120 | 14.72 | S 53% | 0.79 | 0.66 | 0.95 | 0.80 |
| 121 | 15.25 | Si 53% | 0.62 | 0.57 | 0.35 | 0.51 |
| 122 | 15.28 | Si 55% | 0.66 | 0.56 | 0.38 | 0.53 |
| 123 | 15.37 | Si 57% | 0.66 | 0.43 | 0.45 | 0.51 |
| 124 | 15.45 | Si 58% | 0.80 | 0.30 | 0.75 | 0.62 |
| 125 | 15.62 | Si 63% | 0.59 | 0.42 | 0.25 | 0.42 |
| 126 | 15.66 | Si 61% | 0.44 | 0.44 | 0.38 | 0.42 |
| 127 | 15.76 | Si 60% | 0.41 | 0.45 | 0.34 | 0.40 |
| 128 | 15.84 | Si 58% | 0.44 | 0.58 | 0.68 | 0.57 |
| 129 | 15.91 | Si 60% | 0.42 | 0.58 | 0.64 | 0.55 |
| 130 | 15.97 | Si 60% | 0.46 | 0.58 | 0.66 | 0.57 |
| 131 | 16.09 | Si 60% | 0.71 | 0.23 | 0.62 | 0.52 |
| 132 | 16.26 | Si 60% | 0.66 | 0.20 | 0.71 | 0.53 |
| 133 | 17.23 | Si 62% | 0.52 | 0.67 | 0.23 | 0.47 |
| 134 | 17.35 | Si 62% | 0.54 | 0.78 | 0.21 | 0.51 |
| 135 | 17.42 | Si 61% | 0.48 | 0.74 | 0.24 | 0.49 |
| 136 | 18.35 | Si 62% | 0.18 | 0.50 | 0.46 | 0.38 |
| 137 | 18.37 | Si 62% | 0.19 | 0.57 | 0.46 | 0.40 |
| 138 | 18.68 | Si 61% | 0.42 | 0.44 | 0.33 | 0.40 |
| 139 | 18.72 | Si 64% | 0.17 | 0.52 | 0.44 | 0.38 |
| 140 | 19.33 | Si 61% | 0.44 | 0.39 | 0.28 | 0.37 |
| 141 | 19.44 | Si 62% | 0.36 | 0.39 | 0.25 | 0.33 |
| 142 | 21.46 | F 56% | 0.58 | 0.06 | 0.34 | 0.32 |
| 143 | 21.95 | F 53% | 0.54 | 0.13 | 0.38 | 0.35 |
| 144 | 22.01 | F 53% | 0.50 | 0.06 | 0.34 | 0.30 |

Over the whole mesh, with the branches numbered by frequency at each wave vector:

| Branch | Range (THz) | Mean γ | Its standard deviation | Heat capacity at 300 K (k) | Mostly |
| --- | --- | --- | --- | --- | --- |
| 1 | 0.30 to 1.48 | −0.25 | 0.83 | 0.997 | S 40% |
| 2 | 0.35 to 1.61 | 0.28 | 0.61 | 0.996 | S 36% |
| 3 | 0.56 to 1.69 | 0.25 | 0.50 | 0.995 | S 34% |
| 4 | 1.10 to 1.83 | 0.35 | 0.38 | 0.995 | S 37% |
| 5 | 1.28 to 1.93 | 0.35 | 0.37 | 0.994 | S 38% |
| 6 | 1.44 to 1.98 | 0.32 | 0.33 | 0.994 | S 38% |
| 7 | 1.56 to 2.04 | 0.35 | 0.26 | 0.993 | S 37% |
| 8 | 1.64 to 2.05 | 0.49 | 0.23 | 0.992 | S 36% |
| 9 | 1.73 to 2.11 | 0.45 | 0.22 | 0.992 | S 34% |
| 10 | 1.80 to 2.18 | 0.54 | 0.20 | 0.991 | Ce 35% |
| 11 | 1.83 to 2.24 | 0.60 | 0.17 | 0.991 | Ce 38% |
| 12 | 1.89 to 2.31 | 0.57 | 0.18 | 0.990 | Ce 37% |
| 13 | 1.94 to 2.35 | 0.62 | 0.19 | 0.990 | Ce 37% |
| 14 | 1.98 to 2.40 | 0.58 | 0.18 | 0.990 | Ce 38% |
| 15 | 2.06 to 2.47 | 0.60 | 0.19 | 0.989 | Ce 38% |
| 16 | 2.10 to 2.50 | 0.69 | 0.23 | 0.989 | Ce 40% |
| 17 | 2.19 to 2.53 | 0.78 | 0.18 | 0.988 | Ce 41% |
| 18 | 2.27 to 2.58 | 0.87 | 0.22 | 0.987 | Ce 40% |
| 19 | 2.34 to 2.63 | 0.88 | 0.25 | 0.987 | S 38% |
| 20 | 2.40 to 2.67 | 0.92 | 0.28 | 0.986 | Ce 38% |
| 21 | 2.44 to 2.75 | 0.94 | 0.29 | 0.986 | S 39% |
| 22 | 2.52 to 2.77 | 0.92 | 0.27 | 0.985 | S 39% |
| 23 | 2.57 to 2.83 | 0.93 | 0.25 | 0.984 | S 39% |
| 24 | 2.61 to 2.88 | 1.00 | 0.26 | 0.984 | S 39% |
| 25 | 2.64 to 2.93 | 1.07 | 0.19 | 0.983 | S 41% |
| 26 | 2.71 to 2.99 | 1.18 | 0.19 | 0.983 | S 41% |
| 27 | 2.77 to 3.04 | 1.13 | 0.17 | 0.982 | S 45% |
| 28 | 2.87 to 3.10 | 1.19 | 0.17 | 0.981 | S 46% |
| 29 | 2.93 to 3.15 | 1.15 | 0.17 | 0.980 | S 47% |
| 30 | 3.01 to 3.24 | 1.09 | 0.17 | 0.979 | S 50% |
| 31 | 3.07 to 3.26 | 1.15 | 0.17 | 0.979 | S 50% |
| 32 | 3.13 to 3.30 | 1.08 | 0.15 | 0.978 | S 52% |
| 33 | 3.18 to 3.34 | 1.11 | 0.15 | 0.977 | S 52% |
| 34 | 3.25 to 3.38 | 1.24 | 0.16 | 0.977 | S 50% |
| 35 | 3.29 to 3.44 | 1.23 | 0.16 | 0.976 | S 49% |
| 36 | 3.34 to 3.50 | 1.33 | 0.13 | 0.975 | S 48% |
| 37 | 3.42 to 3.55 | 1.41 | 0.15 | 0.974 | S 48% |
| 38 | 3.49 to 3.59 | 1.42 | 0.14 | 0.974 | S 51% |
| 39 | 3.56 to 3.70 | 1.44 | 0.15 | 0.973 | S 49% |
| 40 | 3.61 to 3.76 | 1.44 | 0.16 | 0.972 | S 48% |
| 41 | 3.65 to 3.85 | 1.47 | 0.17 | 0.971 | S 46% |
| 42 | 3.70 to 3.93 | 1.52 | 0.14 | 0.970 | S 45% |
| 43 | 3.78 to 4.05 | 1.52 | 0.12 | 0.969 | S 44% |
| 44 | 3.83 to 4.10 | 1.50 | 0.10 | 0.968 | S 43% |
| 45 | 3.91 to 4.20 | 1.40 | 0.16 | 0.966 | S 48% |
| 46 | 3.97 to 4.27 | 1.50 | 0.12 | 0.965 | S 47% |
| 47 | 4.09 to 4.33 | 1.48 | 0.11 | 0.963 | S 55% |
| 48 | 4.26 to 4.40 | 1.42 | 0.09 | 0.961 | S 62% |
| 49 | 4.36 to 4.49 | 1.39 | 0.08 | 0.959 | S 63% |
| 50 | 4.44 to 4.58 | 1.34 | 0.07 | 0.958 | S 63% |
| 51 | 4.53 to 4.66 | 1.42 | 0.14 | 0.956 | S 68% |
| 52 | 4.58 to 4.75 | 1.35 | 0.15 | 0.955 | S 68% |
| 53 | 4.66 to 4.81 | 1.36 | 0.17 | 0.953 | S 68% |
| 54 | 4.84 to 4.97 | 1.33 | 0.14 | 0.950 | S 63% |
| 55 | 4.92 to 5.06 | 1.39 | 0.17 | 0.949 | S 63% |
| 56 | 5.00 to 5.21 | 1.23 | 0.15 | 0.947 | S 64% |
| 57 | 5.07 to 5.27 | 1.27 | 0.14 | 0.945 | S 68% |
| 58 | 5.21 to 5.39 | 1.13 | 0.09 | 0.942 | S 68% |
| 59 | 5.30 to 5.45 | 1.14 | 0.09 | 0.941 | S 69% |
| 60 | 5.39 to 5.55 | 1.18 | 0.12 | 0.939 | S 70% |
| 61 | 5.48 to 5.65 | 1.12 | 0.14 | 0.936 | S 64% |
| 62 | 5.53 to 5.69 | 1.15 | 0.13 | 0.935 | S 65% |
| 63 | 5.62 to 5.74 | 1.12 | 0.11 | 0.934 | S 64% |
| 64 | 5.71 to 5.87 | 1.03 | 0.14 | 0.931 | S 63% |
| 65 | 5.80 to 5.96 | 1.08 | 0.17 | 0.930 | S 64% |
| 66 | 5.99 to 6.13 | 0.94 | 0.09 | 0.925 | S 78% |
| 67 | 6.05 to 6.23 | 1.01 | 0.16 | 0.923 | S 81% |
| 68 | 6.07 to 6.30 | 1.02 | 0.13 | 0.922 | S 82% |
| 69 | 6.12 to 6.38 | 1.05 | 0.10 | 0.921 | S 80% |
| 70 | 6.21 to 6.44 | 1.01 | 0.07 | 0.919 | S 80% |
| 71 | 6.28 to 6.52 | 0.93 | 0.15 | 0.918 | S 76% |
| 72 | 6.39 to 6.53 | 1.05 | 0.07 | 0.916 | S 77% |
| 73 | 6.45 to 6.61 | 1.10 | 0.06 | 0.914 | S 76% |
| 74 | 6.51 to 6.67 | 1.13 | 0.07 | 0.912 | S 74% |
| 75 | 6.65 to 6.76 | 1.14 | 0.07 | 0.910 | S 75% |
| 76 | 6.71 to 6.92 | 1.09 | 0.10 | 0.906 | S 74% |
| 77 | 6.81 to 6.97 | 1.08 | 0.06 | 0.904 | S 73% |
| 78 | 6.86 to 7.02 | 1.12 | 0.08 | 0.903 | S 73% |
| 79 | 6.91 to 7.07 | 1.12 | 0.06 | 0.902 | S 68% |
| 80 | 6.96 to 7.09 | 1.13 | 0.09 | 0.901 | S 71% |
| 81 | 7.08 to 7.19 | 1.14 | 0.13 | 0.898 | S 74% |
| 82 | 7.20 to 7.30 | 0.90 | 0.04 | 0.895 | S 68% |
| 83 | 7.21 to 7.34 | 0.86 | 0.06 | 0.894 | S 71% |
| 84 | 7.27 to 7.40 | 0.84 | 0.05 | 0.893 | S 72% |
| 85 | 7.33 to 7.44 | 0.84 | 0.06 | 0.891 | S 73% |
| 86 | 7.38 to 7.51 | 0.80 | 0.06 | 0.890 | S 72% |
| 87 | 7.48 to 7.57 | 0.85 | 0.03 | 0.887 | S 74% |
| 88 | 7.64 to 7.81 | 0.67 | 0.05 | 0.881 | S 75% |
| 89 | 7.70 to 7.87 | 0.71 | 0.05 | 0.880 | S 77% |
| 90 | 7.74 to 7.92 | 0.69 | 0.09 | 0.879 | S 78% |
| 91 | 7.79 to 7.96 | 0.67 | 0.10 | 0.878 | S 72% |
| 92 | 7.82 to 8.01 | 0.69 | 0.10 | 0.876 | S 75% |
| 93 | 7.87 to 8.06 | 0.70 | 0.10 | 0.875 | S 73% |
| 94 | 8.19 to 8.34 | 0.63 | 0.02 | 0.866 | S 85% |
| 95 | 8.30 to 8.44 | 0.62 | 0.11 | 0.863 | S 78% |
| 96 | 8.34 to 8.51 | 0.59 | 0.14 | 0.861 | S 73% |
| 97 | 8.36 to 8.77 | 0.40 | 0.12 | 0.857 | S 57% |
| 98 | 8.40 to 8.82 | 0.45 | 0.15 | 0.856 | S 63% |
| 99 | 8.51 to 8.89 | 0.62 | 0.12 | 0.853 | S 73% |
| 100 | 8.63 to 8.91 | 0.43 | 0.07 | 0.851 | S 66% |
| 101 | 8.67 to 8.96 | 0.42 | 0.10 | 0.849 | S 66% |
| 102 | 8.90 to 8.99 | 0.77 | 0.25 | 0.846 | S 76% |
| 103 | 8.94 to 9.12 | 0.80 | 0.11 | 0.843 | S 66% |
| 104 | 9.09 to 9.16 | 0.96 | 0.13 | 0.840 | S 84% |
| 105 | 9.13 to 9.25 | 0.88 | 0.22 | 0.838 | S 79% |
| 106 | 9.89 to 10.11 | 1.30 | 0.04 | 0.812 | S 85% |
| 107 | 10.03 to 10.27 | 1.29 | 0.03 | 0.808 | S 85% |
| 108 | 10.13 to 10.37 | 1.31 | 0.03 | 0.804 | S 84% |
| 109 | 11.60 to 12.33 | 0.61 | 0.04 | 0.743 | S 82% |
| 110 | 11.62 to 12.37 | 0.68 | 0.04 | 0.742 | S 84% |
| 111 | 11.67 to 12.42 | 0.64 | 0.01 | 0.741 | S 84% |
| 112 | 12.27 to 12.46 | 0.62 | 0.06 | 0.730 | S 94% |
| 113 | 12.36 to 12.52 | 0.64 | 0.03 | 0.727 | S 95% |
| 114 | 12.44 to 12.58 | 0.66 | 0.03 | 0.725 | S 96% |
| 115 | 12.97 to 13.51 | 0.45 | 0.09 | 0.696 | S 84% |
| 116 | 12.99 to 13.55 | 0.48 | 0.07 | 0.694 | S 82% |
| 117 | 13.02 to 13.64 | 0.47 | 0.09 | 0.692 | S 82% |
| 118 | 14.39 to 14.81 | 0.72 | 0.10 | 0.646 | S 54% |
| 119 | 14.60 to 14.93 | 0.72 | 0.12 | 0.640 | S 52% |
| 120 | 14.73 to 14.99 | 0.67 | 0.09 | 0.636 | S 51% |
| 121 | 15.03 to 15.26 | 0.56 | 0.03 | 0.627 | Si 52% |
| 122 | 15.10 to 15.32 | 0.55 | 0.03 | 0.625 | Si 53% |
| 123 | 15.29 to 15.38 | 0.56 | 0.05 | 0.620 | Si 54% |
| 124 | 15.47 to 15.66 | 0.60 | 0.04 | 0.611 | Si 59% |
| 125 | 15.61 to 15.80 | 0.55 | 0.06 | 0.606 | Si 60% |
| 126 | 15.66 to 15.97 | 0.51 | 0.08 | 0.601 | Si 61% |
| 127 | 15.78 to 16.15 | 0.49 | 0.04 | 0.596 | Si 61% |
| 128 | 15.84 to 16.18 | 0.49 | 0.05 | 0.594 | Si 61% |
| 129 | 15.91 to 16.26 | 0.49 | 0.04 | 0.592 | Si 61% |
| 130 | 15.97 to 16.42 | 0.44 | 0.06 | 0.587 | Si 61% |
| 131 | 16.04 to 16.47 | 0.45 | 0.06 | 0.584 | Si 61% |
| 132 | 16.26 to 16.61 | 0.43 | 0.06 | 0.580 | Si 61% |
| 133 | 17.21 to 17.24 | 0.49 | 0.01 | 0.550 | Si 63% |
| 134 | 17.32 to 17.38 | 0.50 | 0.01 | 0.546 | Si 62% |
| 135 | 17.39 to 17.73 | 0.52 | 0.03 | 0.542 | Si 62% |
| 136 | 18.29 to 18.34 | 0.41 | 0.01 | 0.512 | Si 63% |
| 137 | 18.34 to 18.51 | 0.40 | 0.01 | 0.508 | Si 63% |
| 138 | 18.45 to 18.73 | 0.41 | 0.01 | 0.503 | Si 64% |
| 139 | 18.75 to 19.20 | 0.38 | 0.01 | 0.489 | Si 63% |
| 140 | 19.14 to 19.34 | 0.36 | 0.01 | 0.480 | Si 63% |
| 141 | 19.26 to 19.45 | 0.34 | 0.00 | 0.475 | Si 63% |
| 142 | 21.47 to 21.75 | 0.34 | 0.01 | 0.403 | F 55% |
| 143 | 21.65 to 21.97 | 0.34 | 0.01 | 0.397 | F 54% |
| 144 | 21.73 to 22.07 | 0.30 | 0.01 | 0.393 | F 53% |

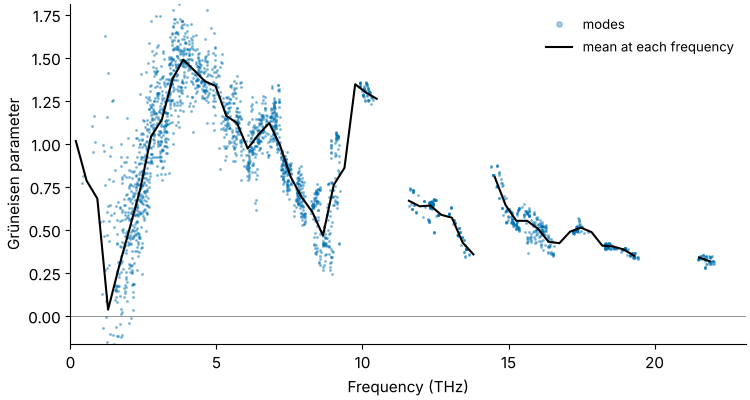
The volume Grüneisen parameters of 2,500 modes of S6 picked at random from the mesh, of which 11 lie outside the plot. A positive one softens as the crystal swells. Modes with a negative one hold 1.5% of the heat capacity at 300 K.

#### Expansion to first order

Warming at a fixed cell builds up a thermal pressure, positive in compression, whose slope with temperature is Σ c·γᵢ/V over the modes, where c is a mode's heat capacity. Letting the cell yield turns that into α = S·Σ c·γ/V. At 300 K, Cv = 2.5519 k per atom and V = 21.349 Å³ per atom, so Cv/V = 1.6504 MPa/K.

| Direction | γ, weighted by heat capacity | Thermal pressure's slope (MPa/K) | α (10⁻⁶/K) |
| --- | --- | --- | --- |
| xx | 0.906 | 1.496 | 9.07 |
| yy | 0.915 | 1.510 | 9.51 |
| zz | 0.847 | 1.398 | 8.12 |
| yz | −0.050 | −0.082 | −7.00 |
| xz | 0.035 | 0.058 | 3.94 |
| xy | 0.030 | 0.049 | 5.16 |

The first three add up to a volume coefficient of 26.7×10⁻⁶/K, and the shears are engineering strains. The tensor's principal values are 3.5, 10.6, 12.6×10⁻⁶/K. Zero-point motion alone swells the static cell by 0.47% in volume. The heat capacity at constant pressure adds T·V·α·C·α, which is 0.0187 k per atom at 300 K.

| T (K) | γ = αBV/Cv | α along a (10⁻⁶/K) | along b | along c | α volume | Volume over the static one (%) | Cp (J/(K mol of atoms)) |
| --- | --- | --- | --- | --- | --- | --- | --- |
| 30 | 0.768 | 0.80 | 0.97 | 1.25 | 2.58 | 0.473 | 2.407 |
| 40 | 0.864 | 1.54 | 1.83 | 2.20 | 4.86 | 0.477 | 4.030 |
| 50 | 0.921 | 2.31 | 2.71 | 3.15 | 7.21 | 0.483 | 5.608 |
| 75 | 0.976 | 4.00 | 4.58 | 5.21 | 12.40 | 0.508 | 9.105 |
| 100 | 0.981 | 5.29 | 5.91 | 6.73 | 16.26 | 0.544 | 11.888 |
| 125 | 0.972 | 6.27 | 6.84 | 7.79 | 19.06 | 0.588 | 14.081 |
| 150 | 0.958 | 7.01 | 7.51 | 8.55 | 21.13 | 0.638 | 15.837 |
| 200 | 0.933 | 8.03 | 8.38 | 9.51 | 23.91 | 0.752 | 18.424 |
| 250 | 0.915 | 8.66 | 8.91 | 10.06 | 25.60 | 0.876 | 20.170 |
| 300 | 0.901 | 9.07 | 9.24 | 10.39 | 26.70 | 1.007 | 21.374 |
| 350 | 0.892 | 9.35 | 9.47 | 10.61 | 27.44 | 1.142 | 22.227 |
| 400 | 0.885 | 9.55 | 9.62 | 10.76 | 27.96 | 1.281 | 22.849 |
| 450 | 0.880 | 9.69 | 9.74 | 10.86 | 28.33 | 1.421 | 23.315 |
| 500 | 0.876 | 9.80 | 9.82 | 10.94 | 28.61 | 1.564 | 23.675 |
| 600 | 0.871 | 9.95 | 9.93 | 11.05 | 28.99 | 1.852 | 24.189 |
| 700 | 0.868 | 10.04 | 10.00 | 11.11 | 29.22 | 2.143 | 24.539 |
| 800 | 0.866 | 10.10 | 10.05 | 11.15 | 29.38 | 2.436 | 24.794 |
| 900 | 0.864 | 10.14 | 10.08 | 11.18 | 29.49 | 2.730 | 24.993 |
| 1000 | 0.863 | 10.17 | 10.10 | 11.20 | 29.56 | 3.026 | 25.155 |

Under 30 K the mesh is too coarse for the few modes that count.

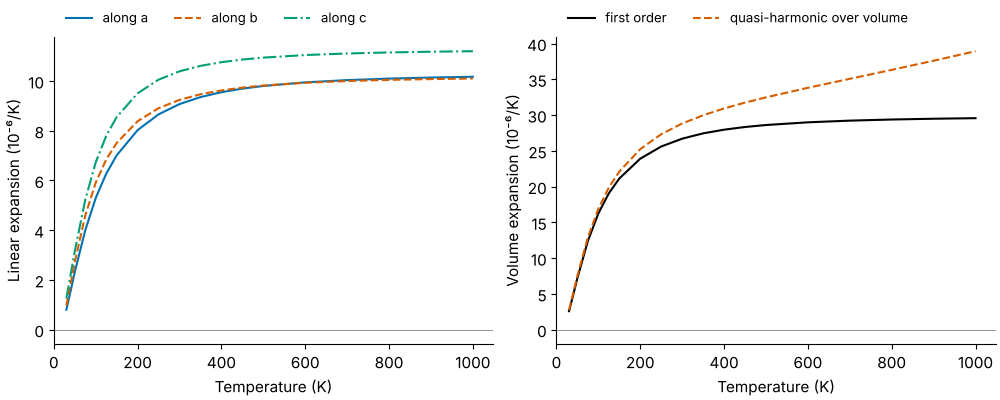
The coefficients of thermal expansion of S6, along the conventional cell's axes to first order (left) and of its volume (right). The quasi-harmonic curve ends where its least free energy leaves the volumes in the fit, or at 1,000 K.

#### The quasi-harmonic approximation over volume

At each of these volumes the cell's shape and the atoms were relaxed in the static potential, and the phonons were calculated again. Energies are in meV per atom, the static one being measured from the static minimum.

| Change (%) | Volume (Å³/atom) | Static energy | Static pressure (GPa) | Lowest mode (THz) | Mean (THz) | Phonons' free energy at 0 K | 300 K | 600 K | 900 K | In the fit |
| --- | --- | --- | --- | --- | --- | --- | --- | --- | --- | --- |
| −3.5 | 20.602 | 4.83 | 2.135 | 0.32 | 8.058 | 49.99 | 8.42 | −101.70 | −250.08 | yes |
| −2.0 | 20.922 | 1.53 | 1.174 | 0.31 | 7.970 | 49.44 | 7.33 | −103.70 | −253.01 | yes |
| −1.0 | 21.135 | 0.37 | 0.572 | 0.31 | 7.913 | 49.09 | 6.60 | −105.04 | −255.00 | yes |
| 0.0 | 21.349 | 0.00 | 0.000 | 0.31 | 7.857 | 48.74 | 5.86 | −106.39 | −256.98 | yes |
| 1.0 | 21.562 | 0.36 | −0.543 | 0.30 | 7.801 | 48.39 | 5.11 | −107.77 | −259.02 | yes |
| 2.0 | 21.776 | 1.43 | −1.057 | 0.30 | 7.745 | 48.05 | 4.35 | −109.18 | −261.10 | yes |
| 3.5 | 22.096 | 4.27 | −1.776 | 0.30 | 7.665 | 47.55 | 3.22 | −111.27 | −264.19 | yes |
| 5.0 | 22.416 | 8.49 | −2.435 | 0.29 | 7.586 | 47.06 | 2.07 | −113.42 | −267.37 | yes |
| 7.0 | 22.843 | 16.04 | −3.218 | 0.28 | 7.481 | 46.41 | 0.42 | −116.53 | −271.98 | yes |
| 9.5 | 23.377 | 28.17 | −4.030 | 0.26 | 7.368 | 45.70 | −1.53 | −120.23 | −277.46 | yes |

The static energy is fitted by a third-order Birch–Murnaghan curve, which gives the calculated pressures within 0.04 GPa, and the phonons' free energy by a parabola, which misses it at 300 K by at most 0.050 meV per atom. Their sum F is least at the equilibrium volume. There B = V·∂²F/∂V², α = (∂s/∂V)/B with s the entropy, and Cp = Cv + T·V·B·α².

| T (K) | Volume (Å³/atom) | B (GPa) | α volume (10⁻⁶/K) | The same to first order | Cp (J/(K mol of atoms)) |
| --- | --- | --- | --- | --- | --- |
| 0 | 21.4468 | 55.0 | 0.0 | 0.0 | 0.000 |
| 50 | 21.4495 | 54.9 | 7.5 | 7.2 | 5.648 |
| 75 | 21.4551 | 54.7 | 12.9 | 12.4 | 9.156 |
| 100 | 21.4634 | 54.5 | 16.9 | 16.3 | 11.941 |
| 125 | 21.4731 | 54.3 | 19.9 | 19.1 | 14.134 |
| 150 | 21.4842 | 54.1 | 22.1 | 21.1 | 15.889 |
| 200 | 21.5099 | 53.6 | 25.2 | 23.9 | 18.476 |
| 250 | 21.5384 | 53.0 | 27.3 | 25.6 | 20.222 |
| 300 | 21.5689 | 52.5 | 28.8 | 26.7 | 21.428 |
| 350 | 21.6001 | 52.0 | 30.0 | 27.4 | 22.284 |
| 400 | 21.6334 | 51.4 | 30.9 | 28.0 | 22.911 |
| 450 | 21.6674 | 50.9 | 31.7 | 28.3 | 23.385 |
| 500 | 21.7021 | 50.3 | 32.5 | 28.6 | 23.754 |
| 600 | 21.7743 | 49.2 | 33.8 | 29.0 | 24.291 |
| 700 | 21.8492 | 48.0 | 35.1 | 29.2 | 24.672 |
| 800 | 21.9276 | 46.9 | 36.3 | 29.4 | 24.967 |
| 900 | 22.0088 | 45.7 | 37.6 | 29.5 | 25.214 |
| 1000 | 22.0927 | 44.5 | 38.9 | 29.6 | 25.435 |

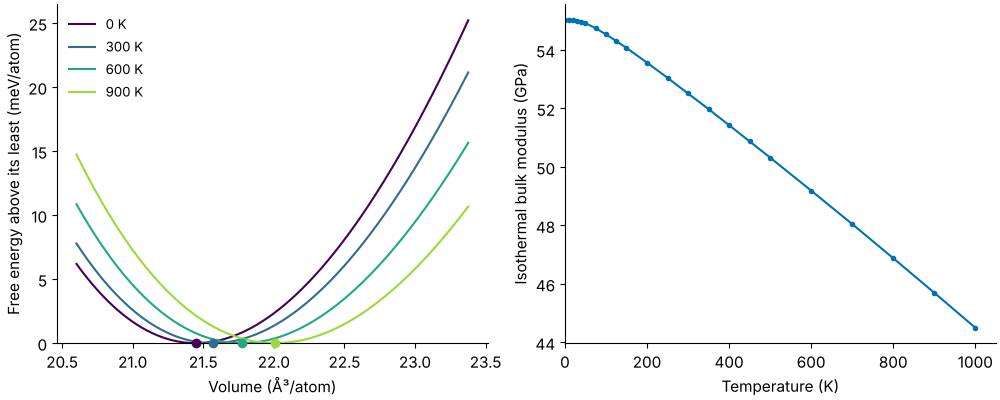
The fitted quasi-harmonic free energy of S6 against volume, each curve measured from its own lowest value, with a dot on each minimum that lies inside the range (left). The bulk modulus is the curvature at the minimum (right).

#### Error bars

The first-order calculation was repeated with a supercell of 864 atoms, a mesh of 10×4×4 and strains of ±1.0%. Its lowest mode is 0.40 THz. At 300 K the two runs give the following.

| Run | α along a (10⁻⁶/K) | along b | along c | α volume | γ = αBV/Cv | Static B (GPa) | Cp (J/(K mol of atoms)) | Entropy (J/(K mol of atoms)) |
| --- | --- | --- | --- | --- | --- | --- | --- | --- |
| Main | 9.07 | 9.24 | 10.39 | 26.70 | 0.90 | 55.70 | 21.37 | 27.46 |
| Repeated | 9.16 | 9.19 | 10.25 | 26.69 | 0.90 | 55.70 | 21.37 | 27.47 |

The fit over volume was repeated without an outer volume.

| Fit | B (GPa) | α volume (10⁻⁶/K) |
| --- | --- | --- |
| All volumes | 52.51 | 28.82 |
| Without the smallest | 52.83 | 28.59 |
| Without the largest | 52.35 | 28.92 |

| Value | Source | Arithmetic | Change |
| --- | --- | --- | --- |
| Volume expansion, first order (10⁻⁶/K) | supercell, mesh and strain | 26.69 − 26.70 | −0.01 |
| Volume expansion, first order (10⁻⁶/K) | the two theories | 28.82 − 26.70 | 2.12 |
| Volume expansion, quasi-harmonic over volume (10⁻⁶/K) | the two theories | 26.70 − 28.82 | −2.12 |
| Volume expansion, quasi-harmonic over volume (10⁻⁶/K) | the fit's range | 28.59 − 28.82 | −0.23 |
| Grüneisen parameter, αBV/Cv | supercell, mesh and strain | 0.90 − 0.90 | 0.00 |
| Grüneisen parameter, αBV/Cv | the two theories | 2.12 × 0.0338, which is BV/Cv in 10⁶ K | 0.07 |
| Cp (J/(K mol of atoms)) | supercell, mesh and strain | 21.37 − 21.37 | 0.00 |
| Cp (J/(K mol of atoms)) | the expansion's bar | 2 × 2.12/26.70 × 0.16, which is Cp − Cv | 0.03 |
| Vibrational entropy (J/(K mol of atoms)) | supercell, mesh and strain | 27.47 − 27.46 | 0.01 |
| Static bulk modulus (GPa) | supercell, mesh and strain | 55.70 − 55.70 | 0.00 |
| Bulk modulus, quasi-harmonic over volume (GPa) | the fit's range | 52.83 − 52.51 | 0.32 |

A value's bar is the root of the sum of the squares of its changes, and at least one in the last place that is printed.

### The polymorph's values

| At 300 K | Value | Error bar | The bar covers |
| --- | --- | --- | --- |
| Volume expansion, first order (10⁻⁶/K) | 26.7 | ±2.1 | supercell, mesh and strain; the two theories |
| Volume expansion, quasi-harmonic over volume (10⁻⁶/K) | 28.8 | ±2.1 | the two theories; the fit's range |
| Grüneisen parameter, αBV/Cv | 0.90 | ±0.07 | supercell, mesh and strain; the two theories |
| Cp (J/(K mol of atoms)) | 21.37 | ±0.03 | supercell, mesh and strain; the expansion's bar |
| Vibrational entropy (J/(K mol of atoms)) | 27.46 | ±0.01 | supercell, mesh and strain |
| Static bulk modulus (GPa) | 55.7 | ±0.1 | supercell, mesh and strain |
| Bulk modulus, quasi-harmonic over volume (GPa) | 52.5 | ±0.3 | the fit's range |
| Cp (J/(g K)) | 0.465 | ±0.001 | supercell, mesh and strain; the expansion's bar |
| Debye temperature of the hot limit, from the mean square frequency (K) | 589 | not calculated | nothing |

The linear expansion of S6 at 300 K, to first order and in 10⁻⁶/K, is:

| Run | Along a | Along b | Along c | Least principal value | Middle | Greatest |
| --- | --- | --- | --- | --- | --- | --- |
| Main | 9.1 | 9.2 | 10.4 | 3.5 | 10.6 | 12.6 |
| Repeated with other settings | 9.2 | 9.2 | 10.3 | 3.5 | 10.8 | 12.5 |

As a test, six supercells were drawn from the harmonic phonons' own distribution of displacements, with zero-point motion. This is the rms force that the harmonic constants miss in them, as a share of the whole, at the first of 100, 300 and 600 K where it passes 40%. The test's supercell is smaller than the phonons', and has harmonic constants of its own. A large share need not shift an element's mean frequency much.

| T (K) | All atoms of S6 | F | Si | S | Cu | Ce |
| --- | --- | --- | --- | --- | --- | --- |
| 300 | 23% | 29% | 21% | 23% | 43% | 24% |

No bar covers anharmonicity beyond the quasi-harmonic level or the functional's error. The potential has no spins, so magnetic order, its heat capacity and its coupling to the lattice are left out. For Cu in S6 43% of the rms force isn't harmonic at 300 K, so that element's motion is rough from there. No separate long-range electric term is added to the phonons, so the splitting of longitudinal from transverse optical modes is missing at Γ and rough near it. Values above room temperature assume that the phase survives.

## Thermal conductivity of the lattice of polymorph S6

The phonons here are calculated in the learned interatomic potential that was used for the structure search.

Phonons carry heat in two ways. Each mode travels as a particle until it is scattered, which gives κ = Σ c·v·v·τ/V from its heat capacity c, group velocity v and lifetime τ. Where branches lie closer together than their widths, heat also passes between them like a wave. That second part, the coherence, comes from the terms of the Green–Kubo formula that join two different branches at one wave vector, each weighted by a Lorentzian of their difference in frequency with the sum of their widths. It is negligible in simple crystals, but its share grows with temperature, and it can dominate in large or soft cells. Both need the modes' widths, and so the cubic part of the energy.

### Polymorph S6

The structure (48 atoms in the primitive cell) is at rest in the potential, and its harmonic constants come from a supercell of 2016 atoms.

#### How anharmonic it is

Six supercells were drawn at each temperature from the harmonic phonons' own distribution of displacements, with zero-point motion and without modes under 0.3 THz. The measure is the rms of the force that the harmonic constants miss, over the rms of the whole force. The test's supercell is smaller than the phonons', and has harmonic constants of its own. Perturbation theory is taken here to be rough where that passes 0.4.

| T (K) | All atoms | F | Si | S | Cu | Ce |
| --- | --- | --- | --- | --- | --- | --- |
| 100 | 0.171 | 0.230 | 0.168 | 0.158 | 0.296 | 0.165 |
| 300 | 0.234 | 0.291 | 0.208 | 0.231 | 0.431 | 0.239 |
| 600 | 0.316 | 0.402 | 0.286 | 0.309 | 0.512 | 0.318 |

#### Third-order force constants

Each atom of the primitive cell was moved by ±0.03 Å along each axis, together with each atom within 5.90 Å of it, in a supercell of 144 atoms. That took 73,728 supercells. From the force F on a third atom, Φ = −[F(+,+) − F(+,−) − F(−,+) + F(−,−)]/(4h²), where h is the step. The constants were kept for the 42,348 ordered sets of three atoms, the first in the primitive cell, that all lie within that range of one another. They should not depend on the order of the three, and averaging over the orders changed them by 0.39%. They should also sum to zero over any one atom, since moving the whole crystal costs nothing. The cut-off breaks that rule slightly, and restoring it changed them by 0.84%.

#### Widths

A mode decays into two others, or merges with one, at a rate given by the golden rule, and its width is that rate over 2π. The sum runs over a mesh of 96 wave vectors, of which 50 are distinct, with tetrahedra for the conservation of energy. Natural isotopes add a width that doesn't depend on temperature. Widths here are full widths in THz, and a lifetime is τ = 1/(2π × width). These are the optical modes at Γ. The rule fails for a mode that is wider than its frequency, and overstates the isotopes' width in a flat branch. No separate long-range electric term is added to the phonons, so the splitting of longitudinal from transverse optical modes is missing at Γ and rough near it.

| Mode | THz | Width at 100 K | 300 K | 600 K | From isotopes | Lifetime at 300 K (ps) |
| --- | --- | --- | --- | --- | --- | --- |
| 4 | 1.49 | 0.0109 | 0.0384 | 0.0781 | 0.0001 | 4.14 |
| 5 | 1.51 | 0.0100 | 0.0360 | 0.0735 | 0.0002 | 4.41 |
| 6 | 1.58 | 0.0110 | 0.0420 | 0.0863 | 0.0003 | 3.77 |
| 7 | 1.67 | 0.0113 | 0.0437 | 0.0900 | 0.0002 | 3.63 |
| 8 | 1.69 | 0.0148 | 0.0579 | 0.1193 | 0.0003 | 2.74 |
| 9 | 1.76 | 0.0276 | 0.1077 | 0.2220 | 0.0006 | 1.47 |
| 10 | 1.87 | 0.0056 | 0.0222 | 0.0458 | 0.0001 | 7.15 |
| 11 | 1.90 | 0.0069 | 0.0277 | 0.0574 | 0.0002 | 5.70 |
| 12 | 1.93 | 0.0140 | 0.0545 | 0.1122 | 0.0002 | 2.91 |
| 13 | 2.01 | 0.0108 | 0.0438 | 0.0905 | 0.0003 | 3.61 |
| 14 | 2.02 | 0.0164 | 0.0661 | 0.1368 | 0.0004 | 2.39 |
| 15 | 2.11 | 0.0130 | 0.0532 | 0.1103 | 0.0005 | 2.96 |
| 16 | 2.15 | 0.0089 | 0.0362 | 0.0749 | 0.0002 | 4.37 |
| 17 | 2.17 | 0.0150 | 0.0583 | 0.1200 | 0.0003 | 2.71 |
| 18 | 2.33 | 0.0123 | 0.0480 | 0.0988 | 0.0002 | 3.30 |
| 19 | 2.39 | 0.0094 | 0.0386 | 0.0800 | 0.0004 | 4.07 |
| 20 | 2.48 | 0.0111 | 0.0450 | 0.0932 | 0.0005 | 3.50 |
| 21 | 2.52 | 0.0101 | 0.0412 | 0.0853 | 0.0007 | 3.80 |
| 22 | 2.57 | 0.0153 | 0.0628 | 0.1300 | 0.0014 | 2.48 |
| 23 | 2.59 | 0.0109 | 0.0416 | 0.0856 | 0.0004 | 3.79 |
| 24 | 2.67 | 0.0116 | 0.0464 | 0.0961 | 0.0006 | 3.38 |
| 25 | 2.75 | 0.0077 | 0.0305 | 0.0631 | 0.0004 | 5.15 |
| 26 | 2.78 | 0.0095 | 0.0368 | 0.0758 | 0.0003 | 4.29 |
| 27 | 2.85 | 0.0158 | 0.0557 | 0.1137 | 0.0004 | 2.84 |
| 28 | 2.94 | 0.0146 | 0.0563 | 0.1159 | 0.0006 | 2.80 |
| 29 | 2.97 | 0.0132 | 0.0513 | 0.1058 | 0.0002 | 3.09 |
| 30 | 3.01 | 0.0164 | 0.0584 | 0.1194 | 0.0004 | 2.70 |
| 31 | 3.12 | 0.0177 | 0.0638 | 0.1304 | 0.0007 | 2.47 |
| 32 | 3.15 | 0.0174 | 0.0683 | 0.1413 | 0.0007 | 2.31 |
| 33 | 3.19 | 0.0210 | 0.0731 | 0.1495 | 0.0014 | 2.13 |
| 34 | 3.31 | 0.0154 | 0.0551 | 0.1128 | 0.0020 | 2.79 |
| 35 | 3.33 | 0.0238 | 0.0842 | 0.1725 | 0.0006 | 1.87 |
| 36 | 3.38 | 0.0195 | 0.0699 | 0.1429 | 0.0005 | 2.26 |
| 37 | 3.50 | 0.0296 | 0.0989 | 0.2010 | 0.0004 | 1.60 |
| 38 | 3.56 | 0.0184 | 0.0667 | 0.1367 | 0.0011 | 2.35 |
| 39 | 3.58 | 0.0276 | 0.0952 | 0.1940 | 0.0001 | 1.67 |
| 40 | 3.64 | 0.0220 | 0.0819 | 0.1682 | 0.0007 | 1.93 |
| 41 | 3.69 | 0.0296 | 0.1024 | 0.2088 | 0.0010 | 1.54 |
| 42 | 3.72 | 0.0179 | 0.0648 | 0.1329 | 0.0008 | 2.43 |
| 43 | 3.82 | 0.0367 | 0.1273 | 0.2595 | 0.0011 | 1.24 |
| 44 | 3.88 | 0.0441 | 0.1473 | 0.2992 | 0.0009 | 1.07 |
| 45 | 3.98 | 0.0317 | 0.1146 | 0.2352 | 0.0005 | 1.38 |
| 46 | 4.04 | 0.0276 | 0.1018 | 0.2104 | 0.0007 | 1.55 |
| 47 | 4.11 | 0.0482 | 0.1606 | 0.3262 | 0.0001 | 0.990 |
| 48 | 4.40 | 0.0577 | 0.1952 | 0.3969 | 0.0006 | 0.813 |
| 49 | 4.43 | 0.0729 | 0.2452 | 0.4979 | 0.0029 | 0.641 |
| 50 | 4.51 | 0.0441 | 0.1475 | 0.2997 | 0.0018 | 1.07 |
| 51 | 4.59 | 0.0444 | 0.1531 | 0.3130 | 0.0025 | 1.02 |
| 52 | 4.63 | 0.0436 | 0.1484 | 0.3025 | 0.0016 | 1.06 |
| 53 | 4.72 | 0.0658 | 0.2160 | 0.4381 | 0.0012 | 0.733 |
| 54 | 4.85 | 0.0546 | 0.1812 | 0.3680 | 0.0001 | 0.878 |
| 55 | 4.92 | 0.0492 | 0.1620 | 0.3284 | 0.0015 | 0.973 |
| 56 | 5.20 | 0.0651 | 0.2131 | 0.4327 | 0.0004 | 0.745 |
| 57 | 5.24 | 0.0564 | 0.1857 | 0.3767 | 0.0019 | 0.848 |
| 58 | 5.32 | 0.0549 | 0.1779 | 0.3606 | 0.0018 | 0.886 |
| 59 | 5.35 | 0.0505 | 0.1636 | 0.3320 | 0.0022 | 0.960 |
| 60 | 5.40 | 0.0493 | 0.1601 | 0.3249 | 0.0007 | 0.989 |
| 61 | 5.48 | 0.0521 | 0.1635 | 0.3317 | 0.0010 | 0.967 |
| 62 | 5.55 | 0.0426 | 0.1381 | 0.2821 | 0.0005 | 1.15 |
| 63 | 5.66 | 0.0411 | 0.1314 | 0.2683 | 0.0030 | 1.18 |
| 64 | 5.71 | 0.0709 | 0.2199 | 0.4434 | 0.0018 | 0.718 |
| 65 | 5.83 | 0.0697 | 0.2343 | 0.4789 | 0.0119 | 0.646 |
| 66 | 6.09 | 0.0523 | 0.1647 | 0.3339 | 0.0032 | 0.948 |
| 67 | 6.21 | 0.0977 | 0.2993 | 0.6045 | 0.0096 | 0.515 |
| 68 | 6.26 | 0.1086 | 0.3261 | 0.6564 | 0.0097 | 0.474 |
| 69 | 6.38 | 0.0922 | 0.3235 | 0.6648 | 0.0026 | 0.488 |
| 70 | 6.40 | 0.0793 | 0.2503 | 0.5066 | 0.0044 | 0.625 |
| 71 | 6.43 | 0.0534 | 0.1670 | 0.3377 | 0.0050 | 0.925 |
| 72 | 6.48 | 0.0605 | 0.1880 | 0.3803 | 0.0032 | 0.832 |
| 73 | 6.60 | 0.0609 | 0.1895 | 0.3820 | 0.0025 | 0.829 |
| 74 | 6.67 | 0.0678 | 0.2125 | 0.4299 | 0.0065 | 0.727 |
| 75 | 6.70 | 0.0581 | 0.1774 | 0.3575 | 0.0044 | 0.875 |
| 76 | 6.81 | 0.0898 | 0.2679 | 0.5383 | 0.0004 | 0.593 |
| 77 | 6.97 | 0.0743 | 0.2195 | 0.4412 | 0.0031 | 0.715 |
| 78 | 6.98 | 0.0581 | 0.1658 | 0.3320 | 0.0108 | 0.901 |
| 79 | 7.04 | 0.0759 | 0.2175 | 0.4356 | 0.0097 | 0.700 |
| 80 | 7.06 | 0.0819 | 0.2259 | 0.4501 | 0.0040 | 0.692 |
| 81 | 7.08 | 0.0630 | 0.1747 | 0.3484 | 0.0065 | 0.878 |
| 82 | 7.24 | 0.0616 | 0.1673 | 0.3321 | 0.0084 | 0.906 |
| 83 | 7.24 | 0.1255 | 0.3385 | 0.6716 | 0.0062 | 0.462 |
| 84 | 7.27 | 0.1195 | 0.3228 | 0.6408 | 0.0072 | 0.482 |
| 85 | 7.34 | 0.0868 | 0.2368 | 0.4714 | 0.0070 | 0.653 |
| 86 | 7.38 | 0.0598 | 0.1636 | 0.3262 | 0.0069 | 0.933 |
| 87 | 7.50 | 0.0936 | 0.2521 | 0.5014 | 0.0300 | 0.564 |
| 88 | 7.63 | 0.0711 | 0.1933 | 0.3842 | 0.0000 | 0.823 |
| 89 | 7.70 | 0.0840 | 0.2248 | 0.4459 | 0.0022 | 0.701 |
| 90 | 7.77 | 0.0632 | 0.1687 | 0.3350 | 0.0141 | 0.871 |
| 91 | 7.79 | 0.0741 | 0.1986 | 0.3948 | 0.0102 | 0.763 |
| 92 | 7.82 | 0.0764 | 0.2027 | 0.4017 | 0.0082 | 0.755 |
| 93 | 7.87 | 0.0471 | 0.1271 | 0.2531 | 0.0042 | 1.21 |
| 94 | 8.33 | 0.1293 | 0.3308 | 0.6515 | 0.0164 | 0.458 |
| 95 | 8.37 | 0.1688 | 0.4318 | 0.8505 | 0.0166 | 0.355 |
| 96 | 8.39 | 0.1453 | 0.3701 | 0.7288 | 0.0294 | 0.398 |
| 97 | 8.77 | 0.0549 | 0.1461 | 0.2904 | 0.0047 | 1.06 |
| 98 | 8.81 | 0.0631 | 0.1641 | 0.3248 | 0.0060 | 0.936 |
| 99 | 8.82 | 0.0566 | 0.1521 | 0.3029 | 0.0057 | 1.01 |
| 100 | 8.90 | 0.0498 | 0.1286 | 0.2544 | 0.0161 | 1.10 |
| 101 | 8.94 | 0.0561 | 0.1442 | 0.2851 | 0.0101 | 1.03 |
| 102 | 8.96 | 0.0561 | 0.1448 | 0.2865 | 0.0108 | 1.02 |
| 103 | 9.06 | 0.0856 | 0.2099 | 0.4113 | 0.0268 | 0.672 |
| 104 | 9.15 | 0.0963 | 0.2368 | 0.4643 | 0.0217 | 0.616 |
| 105 | 9.19 | 0.0717 | 0.1844 | 0.3660 | 0.0146 | 0.800 |
| 106 | 10.08 | 0.1117 | 0.2664 | 0.5202 | 0.0692 | 0.474 |
| 107 | 10.17 | 0.1041 | 0.2424 | 0.4710 | 0.0552 | 0.535 |
| 108 | 10.25 | 0.1123 | 0.2619 | 0.5088 | 0.0454 | 0.518 |
| 109 | 11.60 | 0.0759 | 0.1858 | 0.3658 | 0.0125 | 0.803 |
| 110 | 11.61 | 0.0647 | 0.1617 | 0.3202 | 0.0115 | 0.919 |
| 111 | 11.67 | 0.0629 | 0.1540 | 0.3029 | 0.0116 | 0.961 |
| 112 | 12.27 | 0.0984 | 0.2085 | 0.3999 | 0.0083 | 0.734 |
| 113 | 12.42 | 0.0656 | 0.1455 | 0.2817 | 0.0130 | 1.00 |
| 114 | 12.48 | 0.0547 | 0.1238 | 0.2407 | 0.0829 | 0.770 |
| 115 | 13.52 | 0.0441 | 0.1002 | 0.1950 | 0.0063 | 1.50 |
| 116 | 13.56 | 0.0497 | 0.1191 | 0.2336 | 0.0302 | 1.07 |
| 117 | 13.65 | 0.0348 | 0.0810 | 0.1586 | 0.0000 | 1.96 |
| 118 | 14.37 | 0.0306 | 0.0756 | 0.1495 | 0.0000 | 2.10 |
| 119 | 14.59 | 0.0289 | 0.0887 | 0.1831 | 0.0017 | 1.76 |
| 120 | 14.72 | 0.0287 | 0.0743 | 0.1482 | 0.0044 | 2.02 |
| 121 | 15.25 | 0.0337 | 0.0896 | 0.1805 | 0.0607 | 1.06 |
| 122 | 15.28 | 0.0344 | 0.0837 | 0.1660 | 0.0351 | 1.34 |
| 123 | 15.37 | 0.0356 | 0.1001 | 0.2062 | 0.0692 | 0.940 |
| 124 | 15.45 | 0.0582 | 0.1204 | 0.2308 | 0.0000 | 1.32 |
| 125 | 15.62 | 0.0447 | 0.1219 | 0.2478 | 0.0197 | 1.12 |
| 126 | 15.66 | 0.0528 | 0.1273 | 0.2524 | 0.0115 | 1.15 |
| 127 | 15.76 | 0.0491 | 0.1230 | 0.2459 | 0.0103 | 1.19 |
| 128 | 15.84 | 0.0275 | 0.0617 | 0.1201 | 0.0231 | 1.88 |
| 129 | 15.91 | 0.0275 | 0.0674 | 0.1338 | 0.0802 | 1.08 |
| 130 | 15.97 | 0.0324 | 0.0742 | 0.1447 | 0.0757 | 1.06 |
| 131 | 16.09 | 0.0310 | 0.0624 | 0.1187 | 0.0329 | 1.67 |
| 132 | 16.26 | 0.0258 | 0.0496 | 0.0931 | 0.0323 | 1.94 |
| 133 | 17.23 | 0.0180 | 0.0398 | 0.0761 | the rule fails | none |
| 134 | 17.35 | 0.0242 | 0.0502 | 0.0946 | the rule fails | none |
| 135 | 17.42 | 0.0230 | 0.0504 | 0.0963 | 0.1130 | 0.974 |
| 136 | 18.35 | 0.0354 | 0.0833 | 0.1623 | 0.2773 | 0.441 |
| 137 | 18.37 | 0.0463 | 0.1014 | 0.1955 | 0.1189 | 0.722 |
| 138 | 18.68 | 0.0692 | 0.1338 | 0.2486 | 0.0446 | 0.892 |
| 139 | 18.72 | 0.0410 | 0.0881 | 0.1680 | 0.0002 | 1.80 |
| 140 | 19.33 | 0.0734 | 0.1350 | 0.2476 | 0.0496 | 0.862 |
| 141 | 19.44 | 0.0687 | 0.1236 | 0.2258 | 0.0539 | 0.896 |
| 142 | 21.46 | 0.1108 | 0.1848 | 0.3299 | 0.0000 | 0.861 |
| 143 | 21.95 | 0.0992 | 0.1627 | 0.2887 | 0.0247 | 0.849 |
| 144 | 22.01 | 0.1296 | 0.2148 | 0.3820 | 0.0608 | 0.577 |

Over the whole mesh at 300 K, with the branches numbered by frequency and the means weighted by heat capacity:

| Branch | Mean THz | Heat capacity (kJ/(m³ K)) | Mean speed (km/s) | Mean width (THz) | Particle conductivity (mW/(m K)) |
| --- | --- | --- | --- | --- | --- |
| 1 | 1.18 | 13.3 | 1.304 | 0.0337 | 241.3 |
| 2 | 1.28 | 13.3 | 1.408 | 0.0374 | 223.7 |
| 3 | 1.46 | 13.3 | 1.105 | 0.0506 | 152.2 |
| 4 | 1.57 | 13.4 | 0.938 | 0.0430 | 38.5 |
| 5 | 1.67 | 13.4 | 0.896 | 0.0437 | 30.0 |
| 6 | 1.74 | 13.4 | 0.650 | 0.0498 | 9.8 |
| 7 | 1.81 | 13.4 | 0.601 | 0.0523 | 7.0 |
| 8 | 1.88 | 13.4 | 0.486 | 0.0586 | 4.5 |
| 9 | 1.94 | 13.4 | 0.452 | 0.0577 | 3.5 |
| 10 | 2.00 | 13.4 | 0.522 | 0.0528 | 5.1 |
| 11 | 2.06 | 13.4 | 0.511 | 0.0489 | 5.2 |
| 12 | 2.12 | 13.3 | 0.569 | 0.0498 | 6.2 |
| 13 | 2.17 | 13.3 | 0.493 | 0.0486 | 4.9 |
| 14 | 2.22 | 13.3 | 0.542 | 0.0471 | 6.0 |
| 15 | 2.27 | 13.3 | 0.497 | 0.0494 | 4.9 |
| 16 | 2.32 | 13.3 | 0.488 | 0.0453 | 5.4 |
| 17 | 2.38 | 13.3 | 0.545 | 0.0428 | 6.9 |
| 18 | 2.44 | 13.3 | 0.392 | 0.0413 | 3.4 |
| 19 | 2.50 | 13.3 | 0.421 | 0.0408 | 4.2 |
| 20 | 2.55 | 13.3 | 0.418 | 0.0418 | 3.9 |
| 21 | 2.61 | 13.3 | 0.368 | 0.0433 | 2.7 |
| 22 | 2.66 | 13.3 | 0.356 | 0.0462 | 2.5 |
| 23 | 2.71 | 13.3 | 0.338 | 0.0469 | 2.4 |
| 24 | 2.76 | 13.3 | 0.366 | 0.0488 | 2.5 |
| 25 | 2.80 | 13.2 | 0.353 | 0.0491 | 2.3 |
| 26 | 2.87 | 13.2 | 0.373 | 0.0526 | 2.5 |
| 27 | 2.93 | 13.2 | 0.367 | 0.0520 | 2.7 |
| 28 | 3.00 | 13.2 | 0.418 | 0.0551 | 3.4 |
| 29 | 3.06 | 13.2 | 0.414 | 0.0611 | 3.2 |
| 30 | 3.13 | 13.2 | 0.321 | 0.0630 | 1.5 |
| 31 | 3.18 | 13.2 | 0.310 | 0.0652 | 1.5 |
| 32 | 3.23 | 13.2 | 0.262 | 0.0712 | 0.9 |
| 33 | 3.27 | 13.2 | 0.252 | 0.0710 | 0.8 |
| 34 | 3.32 | 13.2 | 0.245 | 0.0780 | 0.7 |
| 35 | 3.37 | 13.2 | 0.311 | 0.0780 | 1.1 |
| 36 | 3.43 | 13.1 | 0.288 | 0.1021 | 0.9 |
| 37 | 3.48 | 13.1 | 0.229 | 0.0992 | 0.5 |
| 38 | 3.55 | 13.1 | 0.237 | 0.1038 | 0.5 |
| 39 | 3.62 | 13.1 | 0.293 | 0.1081 | 0.7 |
| 40 | 3.68 | 13.1 | 0.226 | 0.1097 | 0.5 |
| 41 | 3.74 | 13.1 | 0.293 | 0.1153 | 0.7 |
| 42 | 3.80 | 13.1 | 0.323 | 0.1051 | 0.9 |
| 43 | 3.87 | 13.1 | 0.324 | 0.1184 | 0.9 |
| 44 | 3.94 | 13.0 | 0.446 | 0.1105 | 1.6 |
| 45 | 4.02 | 13.0 | 0.397 | 0.1236 | 1.3 |
| 46 | 4.11 | 13.0 | 0.433 | 0.1173 | 1.4 |
| 47 | 4.21 | 13.0 | 0.369 | 0.1302 | 0.9 |
| 48 | 4.34 | 12.9 | 0.282 | 0.1670 | 0.4 |
| 49 | 4.42 | 12.9 | 0.250 | 0.1509 | 0.4 |
| 50 | 4.51 | 12.9 | 0.277 | 0.1659 | 0.4 |
| 51 | 4.59 | 12.9 | 0.249 | 0.1500 | 0.4 |
| 52 | 4.66 | 12.9 | 0.318 | 0.1531 | 0.6 |
| 53 | 4.74 | 12.8 | 0.289 | 0.1680 | 0.4 |
| 54 | 4.90 | 12.8 | 0.249 | 0.1818 | 0.3 |
| 55 | 4.97 | 12.8 | 0.310 | 0.1762 | 0.5 |
| 56 | 5.07 | 12.8 | 0.359 | 0.1830 | 0.6 |
| 57 | 5.18 | 12.7 | 0.311 | 0.1827 | 0.5 |
| 58 | 5.30 | 12.7 | 0.309 | 0.1689 | 0.5 |
| 59 | 5.36 | 12.7 | 0.276 | 0.1863 | 0.3 |
| 60 | 5.46 | 12.6 | 0.259 | 0.2018 | 0.3 |
| 61 | 5.57 | 12.6 | 0.287 | 0.2639 | 0.3 |
| 62 | 5.63 | 12.6 | 0.241 | 0.2671 | 0.2 |
| 63 | 5.69 | 12.6 | 0.173 | 0.2417 | 0.1 |
| 64 | 5.79 | 12.6 | 0.225 | 0.2152 | 0.2 |
| 65 | 5.87 | 12.5 | 0.198 | 0.2259 | 0.2 |
| 66 | 6.07 | 12.5 | 0.212 | 0.2504 | 0.1 |
| 67 | 6.14 | 12.4 | 0.229 | 0.3112 | 0.1 |
| 68 | 6.18 | 12.4 | 0.236 | 0.3116 | 0.2 |
| 69 | 6.26 | 12.4 | 0.297 | 0.2657 | 0.3 |
| 70 | 6.31 | 12.4 | 0.281 | 0.2467 | 0.3 |
| 71 | 6.37 | 12.4 | 0.312 | 0.2055 | 0.4 |
| 72 | 6.45 | 12.3 | 0.250 | 0.1675 | 0.3 |
| 73 | 6.52 | 12.3 | 0.312 | 0.1739 | 0.5 |
| 74 | 6.60 | 12.3 | 0.216 | 0.1741 | 0.2 |
| 75 | 6.70 | 12.3 | 0.185 | 0.1760 | 0.1 |
| 76 | 6.82 | 12.2 | 0.269 | 0.1916 | 0.3 |
| 77 | 6.91 | 12.2 | 0.214 | 0.2170 | 0.2 |
| 78 | 6.95 | 12.2 | 0.215 | 0.2228 | 0.2 |
| 79 | 7.00 | 12.1 | 0.197 | 0.2343 | 0.1 |
| 80 | 7.03 | 12.1 | 0.169 | 0.2354 | 0.1 |
| 81 | 7.13 | 12.1 | 0.162 | 0.2418 | 0.1 |
| 82 | 7.24 | 12.1 | 0.129 | 0.2154 | 0.1 |
| 83 | 7.29 | 12.0 | 0.159 | 0.2623 | 0.1 |
| 84 | 7.34 | 12.0 | 0.168 | 0.2737 | 0.1 |
| 85 | 7.39 | 12.0 | 0.146 | 0.2453 | 0.1 |
| 86 | 7.44 | 12.0 | 0.189 | 0.2127 | 0.1 |
| 87 | 7.53 | 12.0 | 0.135 | 0.2735 | 0.1 |
| 88 | 7.75 | 11.9 | 0.203 | 0.1916 | 0.2 |
| 89 | 7.80 | 11.9 | 0.204 | 0.1930 | 0.2 |
| 90 | 7.84 | 11.8 | 0.205 | 0.1968 | 0.2 |
| 91 | 7.87 | 11.8 | 0.210 | 0.1783 | 0.2 |
| 92 | 7.92 | 11.8 | 0.240 | 0.1919 | 0.2 |
| 93 | 7.98 | 11.8 | 0.285 | 0.2138 | 0.4 |
| 94 | 8.27 | 11.7 | 0.198 | 0.3304 | 0.1 |
| 95 | 8.37 | 11.6 | 0.292 | 0.3187 | 0.2 |
| 96 | 8.43 | 11.6 | 0.299 | 0.2893 | 0.4 |
| 97 | 8.58 | 11.5 | 0.421 | 0.1589 | 1.0 |
| 98 | 8.62 | 11.5 | 0.542 | 0.1701 | 1.6 |
| 99 | 8.70 | 11.5 | 0.392 | 0.2063 | 1.0 |
| 100 | 8.78 | 11.5 | 0.310 | 0.1398 | 0.6 |
| 101 | 8.82 | 11.4 | 0.327 | 0.1513 | 0.6 |
| 102 | 8.94 | 11.4 | 0.106 | 0.2583 | 0.0 |
| 103 | 9.02 | 11.4 | 0.216 | 0.1913 | 0.2 |
| 104 | 9.11 | 11.3 | 0.114 | 0.3110 | 0.0 |
| 105 | 9.17 | 11.3 | 0.180 | 0.2705 | 0.1 |
| 106 | 9.99 | 10.9 | 0.224 | 0.3070 | 0.1 |
| 107 | 10.12 | 10.9 | 0.246 | 0.3059 | 0.2 |
| 108 | 10.22 | 10.8 | 0.256 | 0.2896 | 0.2 |
| 109 | 11.96 | 10.0 | 0.878 | 0.1844 | 3.3 |
| 110 | 12.00 | 10.0 | 0.805 | 0.1524 | 3.7 |
| 111 | 12.04 | 10.0 | 0.812 | 0.1736 | 3.2 |
| 112 | 12.34 | 9.8 | 0.274 | 0.2177 | 0.4 |
| 113 | 12.41 | 9.8 | 0.282 | 0.2107 | 0.4 |
| 114 | 12.49 | 9.8 | 0.120 | 0.2026 | 0.0 |
| 115 | 13.28 | 9.4 | 0.587 | 0.1296 | 1.9 |
| 116 | 13.32 | 9.4 | 0.598 | 0.1465 | 1.8 |
| 117 | 13.37 | 9.3 | 0.688 | 0.1250 | 2.6 |
| 118 | 14.62 | 8.7 | 0.467 | 0.1436 | 1.0 |
| 119 | 14.78 | 8.6 | 0.376 | 0.1558 | 0.6 |
| 120 | 14.89 | 8.6 | 0.291 | 0.1806 | 0.5 |
| 121 | 15.13 | 8.4 | 0.256 | 0.1552 | 0.2 |
| 122 | 15.18 | 8.4 | 0.234 | 0.1762 | 0.3 |
| 123 | 15.33 | 8.3 | 0.153 | 0.2668 | 0.1 |
| 124 | 15.56 | 8.2 | 0.289 | 0.1718 | 0.3 |
| 125 | 15.70 | 8.2 | 0.335 | 0.1739 | 0.5 |
| 126 | 15.84 | 8.1 | 0.383 | 0.1578 | 0.8 |
| 127 | 15.99 | 8.0 | 0.418 | 0.1317 | 0.8 |
| 128 | 16.04 | 8.0 | 0.379 | 0.1419 | 0.7 |
| 129 | 16.10 | 8.0 | 0.375 | 0.1314 | 0.6 |
| 130 | 16.23 | 7.9 | 0.486 | 0.1330 | 1.0 |
| 131 | 16.30 | 7.9 | 0.495 | 0.1258 | 1.1 |
| 132 | 16.42 | 7.8 | 0.455 | 0.1327 | 1.2 |
| 133 | 17.23 | 7.4 | 0.053 | the rule fails | 0.0 |
| 134 | 17.35 | 7.4 | 0.116 | the rule fails | 0.0 |
| 135 | 17.47 | 7.3 | 0.438 | 0.2133 | 1.4 |
| 136 | 18.31 | 6.9 | 0.116 | 0.4394 | 0.0 |
| 137 | 18.40 | 6.9 | 0.359 | 0.2068 | 0.3 |
| 138 | 18.57 | 6.8 | 0.419 | 0.1546 | 0.6 |
| 139 | 18.96 | 6.6 | 0.642 | 0.2302 | 1.9 |
| 140 | 19.22 | 6.5 | 0.308 | 0.2649 | 0.2 |
| 141 | 19.36 | 6.4 | 0.219 | 0.3070 | 0.1 |
| 142 | 21.56 | 5.4 | 0.486 | 0.2669 | 0.5 |
| 143 | 21.77 | 5.3 | 0.477 | 0.2546 | 0.4 |
| 144 | 21.89 | 5.3 | 0.377 | 0.2745 | 0.2 |

The heat capacity comes to 1.65 MJ/(m³ K), and the last column to 0.859 W/(m K). The mean mode moves at 0.36 km/s and has a width of 0.16 THz, against a mean spacing between branches of 22.07/144 = 0.15 THz. Weighted by the particle conductivity, the median speed is 2.47 km/s, the median lifetime 16 ps and the median mean free path 48 nm.

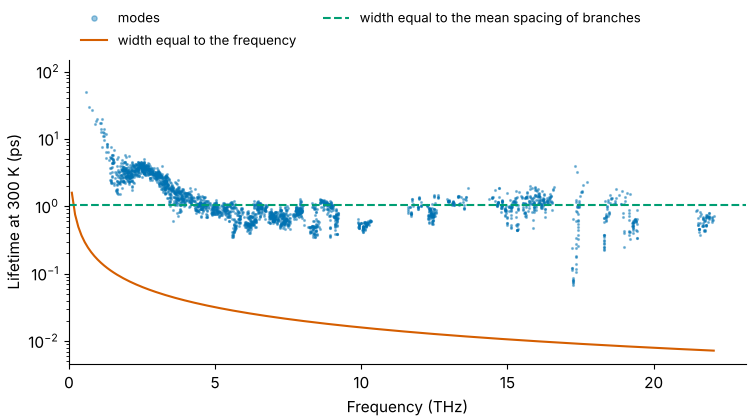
The lifetimes at 300 K of 2,500 modes of S6, picked at random from the mesh's distinct wave vectors. Modes below the dashed line overlap their neighbours, as do some above it where branches crowd. Below the solid line a mode would hardly oscillate, and none of those drawn lies there. The short lifetimes in flat branches from 17.2 THz up are probably artefacts of the rule for isotopes, which fails there.

#### The conductivity

Conductivities are in W/(m K). x, y and z are the Cartesian axes in which the conventional cell's unit vectors are a = (1.000, 0.000, 0.000), b = (−0.051, 0.999, 0.000), c = (−0.110, −0.352, 0.929).

| T (K) | xx | yy | zz | yz | xz | xy | Mean as particles | Mean between branches | Mean in total | Width ÷ frequency, capped at 100%, mean by heat capacity |
| --- | --- | --- | --- | --- | --- | --- | --- | --- | --- | --- |
| 50 | 9.359 | 8.720 | 8.439 | 0.088 | −0.465 | −0.202 | 8.813 | 0.026 | 8.839 | 0.3% |
| 100 | 3.356 | 3.002 | 2.913 | 0.017 | −0.158 | −0.087 | 2.988 | 0.103 | 3.090 | 0.8% |
| 150 | 2.167 | 1.886 | 1.832 | 0.008 | −0.098 | −0.063 | 1.802 | 0.160 | 1.962 | 1.3% |
| 200 | 1.686 | 1.435 | 1.397 | 0.006 | −0.073 | −0.052 | 1.308 | 0.198 | 1.506 | 1.7% |
| 300 | 1.250 | 1.041 | 1.019 | 0.006 | −0.050 | −0.043 | 0.859 | 0.245 | 1.104 | 2.4% |
| 400 | 1.039 | 0.861 | 0.847 | 0.006 | −0.039 | −0.038 | 0.643 | 0.272 | 0.916 | 3.2% |
| 500 | 0.913 | 0.757 | 0.747 | 0.007 | −0.032 | −0.035 | 0.515 | 0.290 | 0.806 | 3.9% |
| 600 | 0.828 | 0.690 | 0.683 | 0.008 | −0.027 | −0.034 | 0.430 | 0.304 | 0.734 | 4.7% |
| 750 | 0.744 | 0.626 | 0.621 | 0.009 | −0.022 | −0.032 | 0.345 | 0.319 | 0.663 | 5.8% |
| 900 | 0.688 | 0.585 | 0.581 | 0.010 | −0.018 | −0.031 | 0.288 | 0.330 | 0.618 | 7.0% |

At 300 K the principal values are 1.01, 1.03 and 1.27, and the terms between branches give 22% of the mean. From 300 to 600 K the mean goes as T to the power −0.59, where particles with a classical heat capacity would give −1. The value at 50 K hangs on few modes, and is the least sure.

With the heat capacity C, the mean conductivity gives the diffusivity κ/C, which sets how fast a change of temperature spreads, and the effusivity √(κC), which sets how much heat a surface takes up.

| T (K) | κ (W/(m K)) | C (MJ/(m³ K)) | Diffusivity (mm²/s) | Effusivity (W √s/(m² K)) |
| --- | --- | --- | --- | --- |
| 100 | 3.09 | 0.923 | 3.35 | 1690 |
| 300 | 1.10 | 1.65 | 0.669 | 1350 |
| 600 | 0.734 | 1.85 | 0.396 | 1170 |

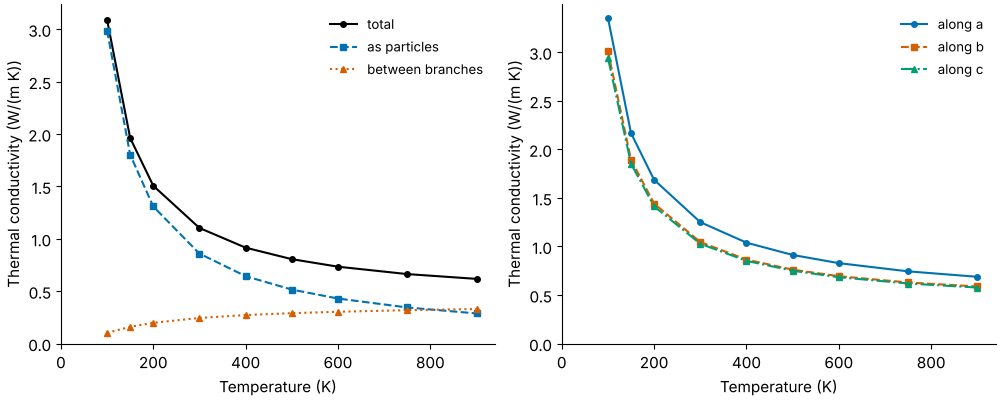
The lattice's thermal conductivity of S6, from the first run (on a mesh, with Lorentzian lines), as the mean over directions with its two parts (left), and in total along the conventional cell's axes (right).

#### Which phonons carry it

| Frequency (THz) | Particle conductivity at 300 K (mW/(m K)) |
| --- | --- |
| 0.00 to 1.10 | 409.1 |
| 1.10 to 2.21 | 326.8 |
| 2.21 to 3.31 | 60.2 |
| 3.31 to 4.42 | 12.5 |
| 4.42 to 5.52 | 5.0 |
| 5.52 to 6.62 | 3.4 |
| 6.62 to 7.73 | 1.8 |
| 7.73 to 8.83 | 6.3 |
| 8.83 to 9.93 | 0.8 |
| 9.93 to 11.04 | 0.4 |
| 11.04 to 12.14 | 7.9 |
| 12.14 to 13.25 | 6.3 |
| 13.25 to 14.35 | 3.1 |
| 14.35 to 15.45 | 2.6 |
| 15.45 to 16.56 | 6.9 |
| 16.56 to 17.66 | 1.5 |
| 17.66 to 18.76 | 1.1 |
| 18.76 to 19.87 | 2.1 |
| 19.87 to 20.97 | 0.0 |
| 20.97 to 22.08 | 1.1 |

| Mean free path up to (nm) | Share of the particle conductivity |
| --- | --- |
| 0.24 | 0.6% |
| 0.48 | 2.1% |
| 0.96 | 5.3% |
| 1.9 | 11.5% |
| 3.9 | 18.7% |
| 7.7 | 23.0% |
| 15 | 28.7% |
| 31 | 41.8% |
| 62 | 59.8% |
| 124 | 88.8% |

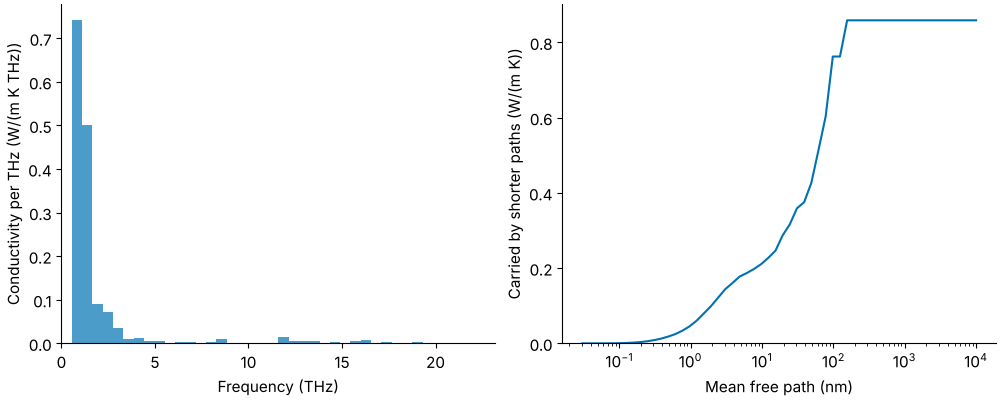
Which phonons of S6 carry the particle part of the conductivity at 300 K, by frequency (left) and accumulated over mean free path (right). Half of it comes from under 1.1 THz, and half from paths shorter than 48 nm.

Walls a distance L apart add a rate of about v/L to each mode. This is the mean conductivity with them, taking the terms between branches as unchanged, beside that of an isotopically pure crystal.

| T (K) | Large crystal | L = 10 nm | L = 30 nm | L = 100 nm | L = 1,000 nm | No isotopes |
| --- | --- | --- | --- | --- | --- | --- |
| 100 | 3.09 | 0.539 | 0.882 | 1.43 | 2.62 | 3.11 |
| 300 | 1.10 | 0.527 | 0.672 | 0.856 | 1.06 | 1.11 |
| 600 | 0.734 | 0.496 | 0.577 | 0.658 | 0.724 | 0.738 |

#### Convergence

At 300 K, as means over directions in W/(m K):

| Run | Wave vectors | Range of the constants (Å) | As particles | Between branches | Total |
| --- | --- | --- | --- | --- | --- |
| Main | 96 | 5.90 | 0.859 | 0.245 | 1.104 |
| Coarser mesh | 36 | 5.90 | 0.603 | 0.255 | 0.858 |
| Coarser mesh and shorter range | 36 | 4.84 | 0.641 | 0.252 | 0.893 |

The runs' differences give an error bar on the mean at 300 K. Where the finer mesh gives more, what a mesh misses is taken to go as its spacing.

| Source | Arithmetic | Change (W/(m K)) |
| --- | --- | --- |
| Mesh, carried on to an endless one | (1.104 − 0.858)/(∛(96/36) − 1) | 0.636 |
| Range of the constants | 0.893 − 0.858 | 0.035 |

The root of the sum of their squares is 0.637 W/(m K).

A finite mesh misses the longest sound waves, and relaxation times treat collisions that keep the crystal momentum as if they resisted the flow. Both tend to make the value too low, and leaving out four-phonon scattering and defects makes it too high.

### The polymorph's values

At 300 K the mean is 1.1 ± 0.6 W/(m K). That bar is the mean's alone, and covers the mesh and the range of the third-order constants, but those constants weren't tested against DFT for S6. It doesn't cover the harmonic supercell's size, four-phonon scattering, the shift of frequencies with temperature or defects, which may matter more.

At 300 K S6 conducts 1.25, 1.05 and 1.03 W/(m K) along its conventional axes a, b and c. Half of its particle part comes from mean free paths under 48 nm, and grains of 30 nm would bring the mean down to 0.672 W/(m K).

In S6 a coarser mesh changes the value at 300 K by −22%, so it isn't converged to better than that. The potential has no spins, so magnetic order, its heat capacity and its coupling to the lattice are left out. For Cu in S6 43% of the rms force isn't harmonic at 300 K, so that element's motion is rough from there. No separate long-range electric term is added to the phonons, so the splitting of longitudinal from transverse optical modes is missing at Γ and rough near it. The values are for a perfect crystal, and assume that the phase survives at each temperature.



## Powder patterns and thermal motion of polymorph S6

DFT here is VASP in r²SCAN+rVV10.

The phonons here are calculated in the learned interatomic potential that was used for the structure search.

A powder pattern is how a laboratory would recognise the phase. The lines' places follow from the cell by Bragg's law, λ = 2d sin θ, and their strengths from the structure factor F = Σ f·exp(−2π² g·U·g)·exp(2πi g·r), summed over the atoms. Here g is the reciprocal vector of length 1/d, r an atom's place, U its tensor of mean square displacements, and f its scattering strength. For X-rays f starts at the atomic number and falls with sin θ/λ, and for neutrons it's a fixed length, which doesn't grow with the atomic number. Both come from standard tables for neutral, natural atoms. The wavelength is set to λ = 1.5406 Å (copper Kα₁) throughout.

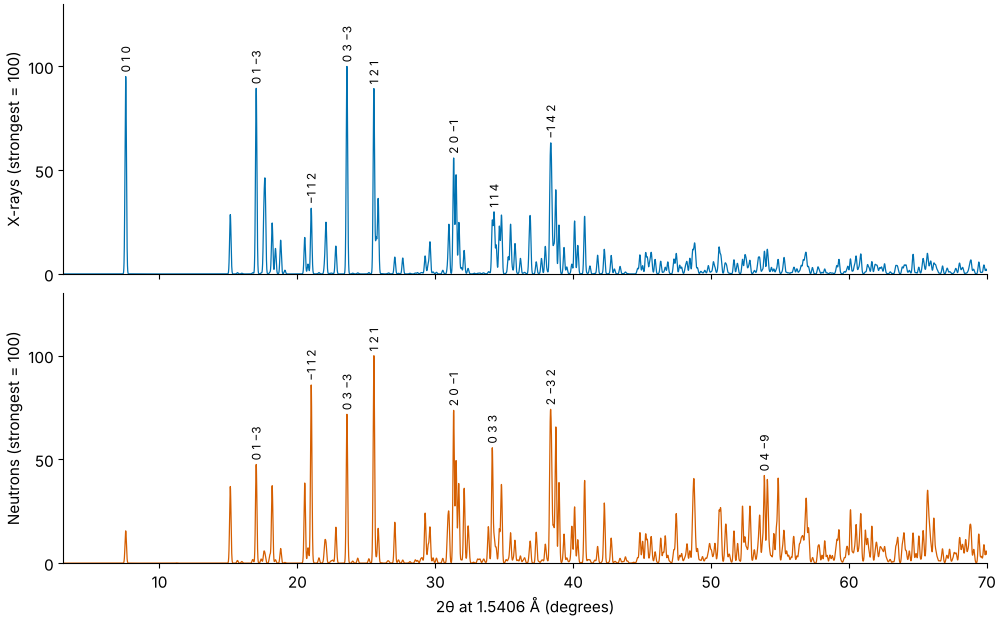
The calculated powder pattern of S6, for X-rays (top) and neutrons (bottom). Lines are given a full width of 0.12°, and some strong peaks are labelled, in the conventional cell of S6, by the reflection that adds the most at their top.

### Polymorph S6

DFT's static cell, in P1, has a = 5.699, b = 12.483 and c = 15.704 Å, with α = 110.2°, β = 96.7° and γ = 92.6°. The thermal strain comes from the learned potential's phonons in twelve strained cells. To first order it is the elastic compliance times Σ E·γ/V, where E is a mode's energy with its zero-point part, γ its Grüneisen tensor and V the volume. At 300 K that gives 0.35%, 0.34% and 0.37% along a, b and c. The cell then has a = 5.719, b = 12.526 and c = 15.762 Å, with α = 110.3°, β = 96.7° and γ = 92.6°, which is 1.0% larger in volume. The fractional coordinates are left as DFT's.

#### Thermal motion

An atom of mass m has U = Σ E·e·e*/(m·ω²), averaged over the mesh's wave vectors and summed over the branches, where E is a mode's energy with its zero-point part and e the atom's part of its eigenvector. These come from the learned potential's harmonic phonons, on a mesh of 12×6×4. A finite mesh misses a little of the longest waves' motion. At 300 K the distinct sites have the following, in Å², with B = 8π²U for the mean.

| Element and Wyckoff letter | x | y | z | Least U | Middle | Greatest | Mean U | B |
| --- | --- | --- | --- | --- | --- | --- | --- | --- |
| F a | 0.8853 | 0.8140 | 0.1892 | 0.0086 | 0.0196 | 0.0259 | 0.0180 | 1.42 |
| F a | 0.1088 | 0.8017 | 0.8476 | 0.0081 | 0.0156 | 0.0371 | 0.0203 | 1.60 |
| F a | 0.5350 | 0.8156 | 0.5257 | 0.0088 | 0.0198 | 0.0251 | 0.0179 | 1.41 |
| Si a | 0.6617 | 0.1485 | 0.9847 | 0.0066 | 0.0072 | 0.0079 | 0.0072 | 0.57 |
| Si a | 0.3666 | 0.5667 | 0.1787 | 0.0066 | 0.0073 | 0.0094 | 0.0077 | 0.61 |
| Si a | 0.0982 | 0.7407 | 0.9252 | 0.0069 | 0.0084 | 0.0105 | 0.0086 | 0.68 |
| Si a | 0.9988 | 0.1482 | 0.6498 | 0.0067 | 0.0074 | 0.0078 | 0.0073 | 0.58 |
| Si a | 0.5657 | 0.5607 | 0.8492 | 0.0067 | 0.0074 | 0.0099 | 0.0080 | 0.63 |
| Si a | 0.5908 | 0.7451 | 0.5962 | 0.0073 | 0.0081 | 0.0103 | 0.0086 | 0.68 |
| Si a | 0.3357 | 0.1457 | 0.3154 | 0.0067 | 0.0076 | 0.0079 | 0.0074 | 0.58 |
| Si a | 0.0385 | 0.5672 | 0.5100 | 0.0066 | 0.0075 | 0.0090 | 0.0077 | 0.61 |
| Si a | 0.9262 | 0.7459 | 0.2623 | 0.0073 | 0.0081 | 0.0099 | 0.0084 | 0.67 |
| S a | 0.2543 | 0.8543 | 0.0502 | 0.0078 | 0.0112 | 0.0259 | 0.0150 | 1.18 |
| S a | 0.1977 | 0.5621 | 0.0567 | 0.0078 | 0.0135 | 0.0177 | 0.0130 | 1.03 |
| S a | 0.9039 | 0.2978 | 0.0359 | 0.0067 | 0.0081 | 0.0120 | 0.0089 | 0.70 |
| S a | 0.3745 | 0.1575 | 0.8871 | 0.0065 | 0.0086 | 0.0122 | 0.0091 | 0.72 |
| S a | 0.7481 | 0.5814 | 0.1788 | 0.0069 | 0.0089 | 0.0156 | 0.0104 | 0.82 |
| S a | 0.1869 | 0.5748 | 0.8450 | 0.0064 | 0.0085 | 0.0147 | 0.0099 | 0.78 |
| S a | 0.6331 | 0.4325 | 0.9064 | 0.0066 | 0.0092 | 0.0154 | 0.0104 | 0.82 |
| S a | 0.8322 | 0.9989 | 0.9409 | 0.0063 | 0.0086 | 0.0265 | 0.0138 | 1.09 |
| S a | 0.8380 | 0.1460 | 0.7654 | 0.0067 | 0.0077 | 0.0117 | 0.0087 | 0.69 |
| S a | 0.5453 | 0.8478 | 0.7260 | 0.0082 | 0.0111 | 0.0220 | 0.0138 | 1.09 |
| S a | 0.6640 | 0.5394 | 0.7247 | 0.0080 | 0.0116 | 0.0355 | 0.0184 | 1.45 |
| S a | 0.2441 | 0.2966 | 0.7017 | 0.0071 | 0.0081 | 0.0122 | 0.0091 | 0.72 |
| S a | 0.7161 | 0.1580 | 0.5510 | 0.0064 | 0.0088 | 0.0123 | 0.0092 | 0.73 |
| S a | 0.7408 | 0.7205 | 0.9491 | 0.0060 | 0.0081 | 0.0403 | 0.0181 | 1.43 |
| S a | 0.9601 | 0.7240 | 0.6144 | 0.0061 | 0.0078 | 0.0308 | 0.0149 | 1.17 |
| S a | 0.9863 | 0.4321 | 0.5596 | 0.0074 | 0.0082 | 0.0151 | 0.0102 | 0.81 |
| S a | 0.1670 | 0.9973 | 0.6084 | 0.0068 | 0.0086 | 0.0235 | 0.0130 | 1.02 |
| S a | 0.1805 | 0.1448 | 0.4323 | 0.0067 | 0.0076 | 0.0115 | 0.0086 | 0.68 |
| S a | 0.8834 | 0.8565 | 0.3899 | 0.0078 | 0.0109 | 0.0200 | 0.0129 | 1.02 |
| S a | 0.8714 | 0.5626 | 0.3876 | 0.0076 | 0.0135 | 0.0184 | 0.0132 | 1.04 |
| S a | 0.5758 | 0.2955 | 0.3670 | 0.0069 | 0.0082 | 0.0124 | 0.0091 | 0.72 |
| S a | 0.0479 | 0.1596 | 0.2197 | 0.0064 | 0.0086 | 0.0121 | 0.0091 | 0.71 |
| S a | 0.4208 | 0.5797 | 0.5136 | 0.0069 | 0.0087 | 0.0196 | 0.0118 | 0.93 |
| S a | 0.2916 | 0.7203 | 0.2865 | 0.0060 | 0.0078 | 0.0329 | 0.0156 | 1.23 |
| S a | 0.3128 | 0.4325 | 0.2299 | 0.0073 | 0.0081 | 0.0156 | 0.0103 | 0.82 |
| S a | 0.4953 | 0.9927 | 0.2709 | 0.0070 | 0.0088 | 0.0239 | 0.0132 | 1.05 |
| S a | 0.5127 | 0.1455 | 0.1017 | 0.0067 | 0.0076 | 0.0111 | 0.0084 | 0.67 |
| Cu a | 0.5268 | 0.2497 | 0.7960 | 0.0089 | 0.0149 | 0.0254 | 0.0164 | 1.30 |
| Cu a | 0.8629 | 0.2453 | 0.4564 | 0.0090 | 0.0153 | 0.0341 | 0.0194 | 1.53 |
| Cu a | 0.1955 | 0.2473 | 0.1249 | 0.0088 | 0.0152 | 0.0306 | 0.0182 | 1.44 |
| Ce a | 0.1187 | 0.3621 | 0.8984 | 0.0064 | 0.0076 | 0.0096 | 0.0079 | 0.62 |
| Ce a | 0.7588 | 0.9482 | 0.1040 | 0.0070 | 0.0082 | 0.0094 | 0.0082 | 0.65 |
| Ce a | 0.4638 | 0.3629 | 0.5644 | 0.0068 | 0.0082 | 0.0088 | 0.0079 | 0.63 |
| Ce a | 0.0708 | 0.9488 | 0.7712 | 0.0067 | 0.0078 | 0.0097 | 0.0081 | 0.64 |
| Ce a | 0.7950 | 0.3645 | 0.2314 | 0.0066 | 0.0078 | 0.0091 | 0.0078 | 0.62 |
| Ce a | 0.4050 | 0.9475 | 0.4375 | 0.0067 | 0.0081 | 0.0093 | 0.0080 | 0.64 |

| T (K) | Mean U of F | Mean U of Si | Mean U of S | Mean U of Cu | Mean U of Ce |
| --- | --- | --- | --- | --- | --- |
| 0 | 0.0049 | 0.0023 | 0.0030 | 0.0030 | 0.0013 |
| 100 | 0.0077 | 0.0035 | 0.0048 | 0.0065 | 0.0029 |
| 200 | 0.0130 | 0.0056 | 0.0082 | 0.0122 | 0.0054 |
| 300 | 0.0187 | 0.0079 | 0.0118 | 0.0180 | 0.0080 |
| 400 | 0.0246 | 0.0103 | 0.0155 | 0.0239 | 0.0106 |
| 600 | 0.0365 | 0.0151 | 0.0230 | 0.0357 | 0.0159 |
| 900 | 0.0544 | 0.0225 | 0.0343 | 0.0535 | 0.0238 |

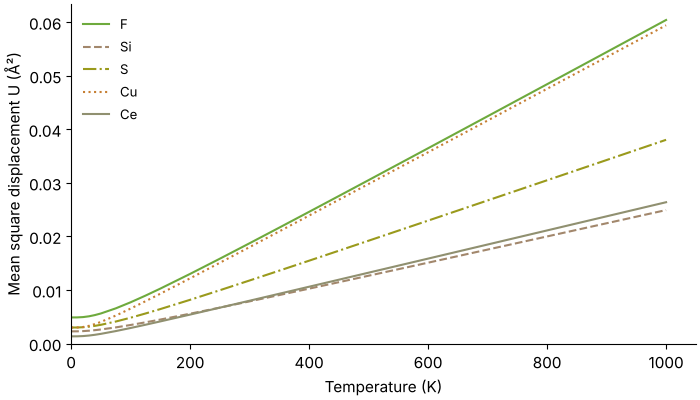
The harmonic mean square displacement along one direction in S6, averaged over directions and over each element's atoms. What remains at 0 K is zero-point motion.

#### The strongest X-ray line, worked through

For 0 3 −3, d = 3.7676 Å, so 2θ = 23.59° and sin θ/λ = 0.1327 per Å. Each element's sum is over its atoms in the calculated cell of 48, and holds their phases and thermal factors.

| Element | f (electrons) | Sum, real part | Imaginary part |
| --- | --- | --- | --- |
| F | 7.84 | 2.012 | −2.174 |
| Si | 11.22 | −4.144 | 3.549 |
| S | 13.14 | −2.422 | 4.788 |
| Cu | 25.98 | −1.931 | 2.191 |
| Ce | 50.74 | −5.256 | 1.222 |

Adding f times each sum gives |F| = 431.1 electrons. The line's strength is |F|² times the number of equivalent reflections, 2, times the Lorentz and polarisation factor (1 + cos²2θ)/(sin²θ·cos θ) = 45.0. Neutrons have the same form without the factor 1 + cos²2θ.

#### Lines

From 2θ = 3.1° to 70°, 379 distinct reflections reach 1% of the strongest for X-rays or for neutrons. These are the 150 strongest. Reflections that overlap are listed apart.

| h k l | d (Å) | 2θ (°) | Equivalents | X-ray F (electrons) | X-ray strength (strongest = 100) | Neutron F (fm) | Neutron strength (strongest = 100) |
| --- | --- | --- | --- | --- | --- | --- | --- |
| 0 1 0 | 11.6967 | 7.55 | 2 | 131.8 | 95.2 | 10.0 | 15.7 |
| 0 2 0 | 5.8484 | 15.14 | 2 | 146.0 | 28.7 | 30.6 | 37.2 |
| 0 1 −3 | 5.2069 | 17.01 | 2 | 290.7 | 89.5 | 39.0 | 47.8 |
| 1 0 1 | 5.0424 | 17.57 | 2 | 164.7 | 26.9 | 13.0 | 5.0 |
| 1 −1 1 | 5.0170 | 17.66 | 2 | 198.5 | 38.6 | 10.7 | 3.4 |
| 0 0 3 | 4.8777 | 18.17 | 2 | 163.0 | 24.6 | 36.8 | 37.5 |
| 1 0 −2 | 4.8148 | 18.41 | 2 | 116.9 | 12.3 | 7.8 | 1.6 |
| 1 1 −2 | 4.7193 | 18.79 | 2 | 137.3 | 16.3 | 16.5 | 7.1 |
| 1 1 1 | 4.3214 | 20.54 | 2 | 156.4 | 17.6 | 42.2 | 38.8 |
| 1 −2 1 | 4.2739 | 20.77 | 2 | 80.9 | 4.6 | 17.4 | 6.4 |
| −1 1 2 | 4.2261 | 21.00 | 2 | 214.8 | 31.7 | 64.3 | 86.3 |
| 1 2 −2 | 4.0395 | 21.99 | 2 | 90.7 | 5.1 | 21.7 | 9.0 |
| 0 1 3 | 4.0227 | 22.08 | 2 | 196.6 | 23.9 | 21.0 | 8.3 |
| 0 3 0 | 3.8989 | 22.79 | 2 | 150.4 | 13.1 | 29.4 | 15.4 |
| 0 3 −3 | 3.7676 | 23.59 | 2 | 431.1 | 100.0 | 65.8 | 72.1 |
| 1 2 1 | 3.4839 | 25.55 | 2 | 442.8 | 89.3 | 83.6 | 100.0 |
| −1 2 2 | 3.4614 | 25.72 | 2 | 192.0 | 16.6 | 11.1 | 1.7 |
| 1 −3 1 | 3.4425 | 25.86 | 2 | 285.1 | 36.1 | 34.7 | 16.8 |
| 1 3 −2 | 3.2918 | 27.07 | 2 | 139.3 | 7.8 | 38.4 | 18.8 |
| 0 2 3 | 3.2245 | 27.64 | 2 | 141.3 | 7.7 | 11.1 | 1.5 |
| 1 −1 4 | 3.0496 | 29.26 | 2 | 157.2 | 8.4 | 45.9 | 23.2 |
| 0 4 −3 | 3.0267 | 29.49 | 2 | 115.9 | 4.5 | 27.5 | 8.2 |
| 1 −2 4 | 3.0139 | 29.62 | 2 | 214.6 | 15.3 | 40.0 | 17.2 |
| 1 0 4 | 2.8918 | 30.90 | 2 | 106.2 | 3.4 | 41.1 | 16.9 |
| 1 1 −5 | 2.8830 | 30.99 | 2 | 277.9 | 23.3 | 46.3 | 21.3 |
| 2 0 −1 | 2.8525 | 31.33 | 2 | 434.8 | 55.7 | 87.2 | 73.9 |
| 1 2 −5 | 2.8371 | 31.51 | 2 | 404.5 | 47.7 | 71.7 | 49.3 |
| −1 3 2 | 2.8222 | 31.68 | 2 | 73.8 | 1.6 | 42.0 | 16.8 |
| 1 3 1 | 2.8189 | 31.72 | 2 | 286.5 | 23.6 | 50.4 | 24.1 |
| 1 −4 1 | 2.7882 | 32.08 | 2 | 122.7 | 4.2 | 30.8 | 8.8 |
| −2 1 1 | 2.7859 | 32.10 | 2 | 163.0 | 7.4 | 55.2 | 28.3 |
| 1 0 −5 | 2.7629 | 32.38 | 2 | 96.8 | 2.6 | 42.2 | 16.3 |
| 1 3 −5 | 2.6464 | 33.84 | 2 | 43.2 | 0.5 | 43.1 | 15.6 |
| 0 3 3 | 2.6245 | 34.14 | 2 | 318.3 | 24.8 | 81.9 | 55.5 |
| 1 1 4 | 2.6148 | 34.27 | 2 | 340.0 | 28.1 | 33.8 | 9.4 |
| 0 2 −6 | 2.6035 | 34.42 | 2 | 236.2 | 13.4 | 27.9 | 6.3 |
| −2 2 1 | 2.5871 | 34.64 | 2 | 304.4 | 22.0 | 41.6 | 13.9 |
| 0 1 −6 | 2.5775 | 34.78 | 2 | 188.7 | 8.4 | 42.1 | 14.2 |
| 2 −1 2 | 2.5750 | 34.81 | 2 | 300.3 | 21.2 | 56.9 | 25.8 |
| 2 2 −1 | 2.5411 | 35.29 | 2 | 187.0 | 8.0 | 12.1 | 1.1 |
| −1 1 5 | 2.5293 | 35.46 | 2 | 324.1 | 23.7 | 42.6 | 14.0 |
| 1 −4 4 | 2.5073 | 35.78 | 2 | 240.6 | 12.8 | 20.6 | 3.2 |
| 0 5 −3 | 2.4808 | 36.18 | 2 | 184.4 | 7.3 | 20.8 | 3.2 |
| 0 0 6 | 2.4389 | 36.82 | 2 | 248.1 | 12.8 | 22.4 | 3.6 |
| 2 1 −4 | 2.4342 | 36.90 | 2 | 329.0 | 22.4 | 35.4 | 9.0 |
| 2 0 −4 | 2.4074 | 37.32 | 2 | 169.8 | 5.8 | 45.9 | 14.8 |
| 1 4 −5 | 2.3840 | 37.70 | 2 | 194.3 | 7.4 | 13.0 | 1.2 |
| 2 1 2 | 2.3672 | 37.98 | 2 | 259.0 | 13.0 | 35.4 | 8.5 |
| 2 −3 2 | 2.3463 | 38.33 | 2 | 457.2 | 39.7 | 87.8 | 51.6 |
| −1 4 2 | 2.3423 | 38.40 | 2 | 407.6 | 31.4 | 70.9 | 33.6 |
| 0 5 0 | 2.3393 | 38.45 | 2 | 348.5 | 22.9 | 62.0 | 25.6 |
| 1 4 1 | 2.3318 | 38.58 | 2 | 241.0 | 10.9 | 49.4 | 16.2 |
| 0 4 −6 | 2.3223 | 38.74 | 2 | 460.2 | 39.3 | 99.6 | 65.2 |
| 1 −5 1 | 2.3093 | 38.97 | 2 | 299.0 | 16.4 | 51.4 | 17.2 |
| 1 2 4 | 2.3091 | 38.97 | 2 | 195.1 | 7.0 | 55.2 | 19.8 |
| −2 1 4 | 2.2885 | 39.34 | 2 | 266.4 | 12.7 | 46.5 | 13.8 |
| −1 2 5 | 2.2574 | 39.90 | 2 | 163.6 | 4.6 | 52.8 | 17.4 |
| 1 5 −2 | 2.2465 | 40.11 | 2 | 385.2 | 25.5 | 66.3 | 27.1 |
| 0 1 6 | 2.2342 | 40.34 | 2 | 282.7 | 13.5 | 41.7 | 10.6 |
| 2 3 −4 | 2.2083 | 40.83 | 2 | 407.2 | 27.4 | 78.9 | 37.2 |
| 2 2 2 | 2.1607 | 41.77 | 2 | 239.0 | 9.0 | 37.0 | 7.8 |
| 2 −4 2 | 2.1369 | 42.26 | 2 | 278.0 | 11.8 | 71.7 | 28.9 |
| −2 2 4 | 2.1131 | 42.76 | 2 | 243.5 | 8.8 | 46.1 | 11.7 |
| 2 4 −4 | 2.0198 | 44.84 | 2 | 247.0 | 8.2 | 49.7 | 12.5 |
| 0 2 6 | 2.0114 | 45.04 | 2 | 173.3 | 4.0 | 45.8 | 10.6 |
| 1 −2 7 | 2.0020 | 45.26 | 2 | 274.7 | 9.9 | 52.2 | 13.6 |
| −1 3 5 | 1.9968 | 45.38 | 2 | 239.5 | 7.5 | 44.9 | 10.0 |
| −1 5 2 | 1.9858 | 45.65 | 2 | 248.1 | 7.9 | 46.3 | 10.5 |
| 1 −6 1 | 1.9574 | 46.35 | 2 | 221.9 | 6.1 | 49.9 | 11.9 |
| 2 3 2 | 1.9442 | 46.68 | 2 | 159.0 | 3.1 | 50.9 | 12.2 |
| 1 −6 4 | 1.9370 | 46.87 | 2 | 218.1 | 5.8 | 27.9 | 3.7 |
| 1 6 −2 | 1.9139 | 47.47 | 2 | 257.5 | 7.8 | 63.7 | 18.6 |
| 1 −4 7 | 1.9119 | 47.52 | 2 | 158.8 | 3.0 | 39.9 | 7.3 |
| 0 6 −6 | 1.8838 | 48.27 | 2 | 159.7 | 2.9 | 38.7 | 6.7 |
| 1 0 7 | 1.8768 | 48.46 | 2 | 259.4 | 7.5 | 36.6 | 5.9 |
| 1 6 −5 | 1.8695 | 48.67 | 2 | 304.4 | 10.3 | 64.8 | 18.5 |
| 0 5 3 | 1.8665 | 48.75 | 2 | 162.9 | 2.9 | 71.5 | 22.4 |
| 2 −4 5 | 1.8645 | 48.80 | 2 | 302.5 | 10.1 | 55.5 | 13.5 |
| 2 2 −7 | 1.8621 | 48.87 | 2 | 237.3 | 6.2 | 43.6 | 8.3 |
| 2 1 −7 | 1.8569 | 49.02 | 2 | 162.7 | 2.9 | 39.8 | 6.9 |
| 2 5 −4 | 1.8263 | 49.89 | 2 | 68.1 | 0.5 | 43.1 | 7.9 |
| −3 1 3 | 1.8130 | 50.29 | 2 | 168.1 | 2.9 | 47.0 | 9.2 |
| 1 −5 7 | 1.8033 | 50.58 | 2 | 342.1 | 11.9 | 72.6 | 21.8 |
| 0 3 6 | 1.8000 | 50.67 | 2 | 225.0 | 5.1 | 55.5 | 12.7 |
| 2 1 5 | 1.7978 | 50.74 | 2 | 225.5 | 5.1 | 54.1 | 12.0 |
| 0 7 −3 | 1.7874 | 51.06 | 2 | 105.2 | 1.1 | 45.9 | 8.6 |
| 3 2 −3 | 1.7856 | 51.11 | 2 | 140.2 | 2.0 | 42.1 | 7.2 |
| −1 4 5 | 1.7679 | 51.66 | 2 | 263.1 | 6.7 | 60.3 | 14.5 |
| 1 1 7 | 1.7595 | 51.93 | 2 | 204.5 | 4.0 | 48.0 | 9.1 |
| 3 2 0 | 1.7484 | 52.28 | 2 | 259.7 | 6.4 | 56.0 | 12.2 |
| 2 −5 5 | 1.7483 | 52.28 | 2 | 76.9 | 0.6 | 60.9 | 14.5 |
| 2 4 −7 | 1.7434 | 52.44 | 2 | 254.8 | 6.1 | 48.6 | 9.2 |
| 1 5 −8 | 1.7319 | 52.82 | 2 | 239.9 | 5.3 | 67.0 | 17.3 |
| −2 4 4 | 1.7307 | 52.86 | 2 | 91.3 | 0.8 | 49.0 | 9.2 |
| 3 −1 3 | 1.7136 | 53.43 | 2 | 261.5 | 6.1 | 43.4 | 7.1 |
| 3 −2 3 | 1.7106 | 53.53 | 2 | 269.0 | 6.5 | 72.1 | 19.6 |
| 0 4 −9 | 1.7007 | 53.87 | 2 | 249.2 | 5.5 | 97.1 | 35.1 |
| 0 1 −9 | 1.6946 | 54.07 | 2 | 347.4 | 10.6 | 98.1 | 35.6 |
| 1 −7 1 | 1.6925 | 54.15 | 2 | 197.6 | 3.4 | 57.6 | 12.3 |
| 3 0 3 | 1.6808 | 54.55 | 2 | 160.5 | 2.2 | 58.8 | 12.6 |
| 1 −6 7 | 1.6758 | 54.73 | 2 | 142.6 | 1.7 | 62.9 | 14.4 |
| 2 2 5 | 1.6723 | 54.86 | 2 | 253.6 | 5.4 | 83.8 | 25.4 |
| 0 7 0 | 1.6710 | 54.90 | 2 | 142.7 | 1.7 | 65.3 | 15.4 |
| 1 7 −2 | 1.6610 | 55.26 | 2 | 210.9 | 3.7 | 53.4 | 10.2 |
| 1 7 −5 | 1.6594 | 55.32 | 2 | 255.2 | 5.4 | 46.0 | 7.6 |
| −3 3 3 | 1.6416 | 55.97 | 2 | 129.1 | 1.3 | 46.8 | 7.7 |
| 3 3 0 | 1.6397 | 56.04 | 2 | 170.2 | 2.3 | 41.9 | 6.1 |
| −2 6 1 | 1.6268 | 56.52 | 2 | 163.4 | 2.1 | 50.2 | 8.7 |
| 3 1 −6 | 1.6246 | 56.61 | 2 | 64.0 | 0.3 | 46.8 | 7.5 |
| 0 6 3 | 1.6224 | 56.69 | 2 | 276.1 | 6.0 | 47.4 | 7.7 |
| 2 −6 5 | 1.6195 | 56.80 | 2 | 262.6 | 5.4 | 55.8 | 10.7 |
| 3 1 3 | 1.6179 | 56.86 | 2 | 196.8 | 3.0 | 44.5 | 6.8 |
| −2 2 7 | 1.6167 | 56.91 | 2 | 283.8 | 6.3 | 76.0 | 19.7 |
| 0 4 6 | 1.6122 | 57.08 | 2 | 165.9 | 2.1 | 59.5 | 12.0 |
| 3 4 −3 | 1.5952 | 57.75 | 2 | 167.2 | 2.1 | 42.5 | 6.0 |
| 2 6 −1 | 1.5927 | 57.85 | 2 | 141.1 | 1.5 | 47.2 | 7.4 |
| 1 5 4 | 1.5828 | 58.24 | 2 | 160.7 | 1.9 | 45.9 | 6.9 |
| −2 5 4 | 1.5603 | 59.16 | 2 | 85.8 | 0.5 | 41.9 | 5.6 |
| −3 1 6 | 1.5576 | 59.28 | 2 | 312.0 | 6.9 | 68.4 | 15.0 |
| 3 −5 0 | 1.5381 | 60.11 | 2 | 304.1 | 6.4 | 73.5 | 17.0 |
| 0 1 9 | 1.5376 | 60.13 | 2 | 116.7 | 0.9 | 53.8 | 9.1 |
| 2 −3 8 | 1.5287 | 60.52 | 2 | 289.9 | 5.7 | 53.2 | 8.8 |
| 2 6 −7 | 1.5284 | 60.53 | 2 | 190.3 | 2.5 | 49.6 | 7.6 |
| 3 4 0 | 1.5225 | 60.79 | 2 | 216.8 | 3.2 | 49.8 | 7.7 |
| 1 −8 4 | 1.5207 | 60.87 | 2 | 358.0 | 8.6 | 80.5 | 20.0 |
| 0 8 −6 | 1.5134 | 61.19 | 2 | 114.5 | 0.9 | 69.7 | 14.8 |
| 3 4 −6 | 1.5099 | 61.35 | 2 | 238.2 | 3.7 | 53.1 | 8.6 |
| −2 3 7 | 1.5030 | 61.66 | 2 | 299.7 | 5.8 | 76.1 | 17.5 |
| 2 −1 8 | 1.4958 | 61.99 | 2 | 195.8 | 2.5 | 49.4 | 7.3 |
| 1 −3 10 | 1.4661 | 63.39 | 2 | 235.3 | 3.4 | 44.3 | 5.7 |
| 2 −5 8 | 1.4627 | 63.56 | 2 | 126.0 | 1.0 | 50.1 | 7.3 |
| −2 7 1 | 1.4563 | 63.87 | 2 | 225.9 | 3.1 | 51.0 | 7.5 |
| 1 −2 10 | 1.4541 | 63.98 | 2 | 110.5 | 0.7 | 56.5 | 9.1 |
| 3 −2 6 | 1.4532 | 64.02 | 2 | 238.2 | 3.4 | 45.2 | 5.8 |
| 2 3 −10 | 1.4407 | 64.64 | 2 | 259.1 | 3.9 | 48.9 | 6.7 |
| 0 7 3 | 1.4324 | 65.06 | 2 | 215.8 | 2.7 | 58.0 | 9.4 |
| 4 0 −2 | 1.4262 | 65.38 | 2 | 327.6 | 6.1 | 70.7 | 13.9 |
| 2 1 −10 | 1.4209 | 65.66 | 2 | 218.0 | 2.7 | 55.9 | 8.6 |
| 1 3 −11 | 1.4199 | 65.71 | 2 | 302.9 | 5.2 | 77.8 | 16.7 |
| 2 4 −10 | 1.4185 | 65.78 | 2 | 96.6 | 0.5 | 55.3 | 8.4 |
| 2 4 5 | 1.4173 | 65.85 | 2 | 201.9 | 2.3 | 69.4 | 13.2 |
| 4 1 −2 | 1.4119 | 66.13 | 2 | 178.7 | 1.8 | 56.7 | 8.8 |
| −2 6 4 | 1.4111 | 66.17 | 2 | 224.8 | 2.8 | 46.1 | 5.8 |
| 1 −6 10 | 1.3739 | 68.20 | 2 | 200.7 | 2.1 | 48.5 | 6.2 |
| 3 6 −3 | 1.3726 | 68.28 | 2 | 198.6 | 2.1 | 46.9 | 5.8 |
| 2 −8 5 | 1.3692 | 68.47 | 2 | 50.2 | 0.1 | 52.8 | 7.3 |
| 1 −9 4 | 1.3642 | 68.76 | 2 | 273.4 | 3.8 | 70.5 | 12.9 |
| 4 −3 1 | 1.3625 | 68.85 | 2 | 256.5 | 3.4 | 61.1 | 9.7 |
| 4 1 −5 | 1.3528 | 69.42 | 2 | 260.6 | 3.4 | 53.5 | 7.3 |
| 2 8 −4 | 1.3464 | 69.79 | 2 | 223.1 | 2.5 | 47.3 | 5.7 |

### Limits

As a test, six supercells were drawn from the harmonic phonons' own distribution of displacements, with zero-point motion. This is the rms force that the harmonic constants miss in them, as a share of the whole, at the first of 100, 300 and 600 K where it passes 40%. The test's supercell is smaller than the phonons', and has harmonic constants of its own. A large share need not shift an element's mean frequency much.

| T (K) | All atoms of S6 | F | Si | S | Cu | Ce |
| --- | --- | --- | --- | --- | --- | --- |
| 300 | 23% | 29% | 21% | 23% | 43% | 24% |

Texture, absorption, anomalous scattering and diffuse scattering are left out. The neutron pattern is the nuclei's alone, with no magnetic lines. For Cu in S6 43% of the rms force isn't harmonic at 300 K, so that element's motion is rough from there. No separate long-range electric term is added to the phonons, so the splitting of longitudinal from transverse optical modes is missing at Γ and rough near it.

## Local structure and the atoms' vibrations of polymorph S6

The phonons here are calculated in the learned interatomic potential that was used for the structure search.

Total scattering and X-ray absorption fine structure see distances between atoms, blurred by vibration. Neighbours tend to move together, so the blur is less than their separate motions would give. For two atoms joined by the unit vector d, the mean square relative displacement is σ² = d·U₁·d + d·U₂·d − 2⟨(d·u₁)(d·u₂)⟩, where U is an atom's own mean square displacement and the last term is summed over all the phonons with their phases.

### Polymorph S6

The phonons are the learned potential's, from a supercell of 2016 atoms and a mesh of 12×6×4 wave vectors. Distances are those of its static structure, with no thermal expansion.

#### Near contacts

Each row is a set of contacts that symmetry makes equal, in the first shell of its two elements. Two elements are listed if their shortest distance is within 1.25 times the larger of their nearest-neighbour distances. A shell ends at the widest gap in their distances that begins within 1.35 times the shortest. σ² is in Å². The last column is the share of the two atoms' separate motion at 300 K that their moving together removes.

| Pair | Length (Å) | In the primitive cell | σ² at 20 K | σ² at 100 K | σ² at 200 K | σ² at 300 K | σ² at 450 K | σ² at 600 K | Correlation |
| --- | --- | --- | --- | --- | --- | --- | --- | --- | --- |
| Si–F | 1.641 | 1 | 0.0021 | 0.0021 | 0.0021 | 0.0022 | 0.0026 | 0.0031 | 88% |
| Si–F | 1.643 | 1 | 0.0021 | 0.0021 | 0.0021 | 0.0023 | 0.0026 | 0.0031 | 87% |
| Si–F | 1.643 | 1 | 0.0021 | 0.0021 | 0.0021 | 0.0023 | 0.0026 | 0.0031 | 88% |
| Ce–F | 2.491 | 1 | 0.0031 | 0.0037 | 0.0052 | 0.0070 | 0.0099 | 0.0130 | 54% |
| Ce–F | 2.521 | 1 | 0.0033 | 0.0040 | 0.0059 | 0.0080 | 0.0114 | 0.0149 | 51% |
| Ce–F | 2.540 | 1 | 0.0033 | 0.0042 | 0.0061 | 0.0084 | 0.0121 | 0.0158 | 49% |
| Si–S | 2.020 | 1 | 0.0018 | 0.0018 | 0.0019 | 0.0021 | 0.0025 | 0.0030 | 88% |
| Si–S | 2.021 | 1 | 0.0018 | 0.0018 | 0.0019 | 0.0021 | 0.0025 | 0.0030 | 88% |
| Si–S | 2.026 | 1 | 0.0019 | 0.0019 | 0.0019 | 0.0021 | 0.0025 | 0.0031 | 88% |
| Si–S | 2.050 | 1 | 0.0019 | 0.0019 | 0.0020 | 0.0023 | 0.0028 | 0.0034 | 88% |
| Si–S | 2.051 | 1 | 0.0019 | 0.0019 | 0.0020 | 0.0023 | 0.0028 | 0.0034 | 88% |
| Si–S | 2.052 | 1 | 0.0019 | 0.0019 | 0.0020 | 0.0023 | 0.0028 | 0.0034 | 88% |
| Si–S | 2.082 | 1 | 0.0020 | 0.0020 | 0.0022 | 0.0024 | 0.0030 | 0.0037 | 82% |
| Si–S | 2.083 | 1 | 0.0020 | 0.0021 | 0.0022 | 0.0024 | 0.0030 | 0.0037 | 83% |
| Si–S | 2.084 | 1 | 0.0021 | 0.0021 | 0.0022 | 0.0024 | 0.0030 | 0.0037 | 83% |
| Si–S | 2.100 | 1 | 0.0021 | 0.0022 | 0.0023 | 0.0026 | 0.0033 | 0.0040 | 84% |
| Si–S | 2.107 | 1 | 0.0022 | 0.0022 | 0.0023 | 0.0027 | 0.0034 | 0.0042 | 84% |
| Si–S | 2.108 | 1 | 0.0022 | 0.0022 | 0.0023 | 0.0027 | 0.0033 | 0.0041 | 85% |
| Si–S | 2.115 | 1 | 0.0022 | 0.0022 | 0.0023 | 0.0026 | 0.0033 | 0.0040 | 83% |
| Si–S | 2.115 | 1 | 0.0022 | 0.0022 | 0.0023 | 0.0026 | 0.0033 | 0.0040 | 83% |
| Si–S | 2.118 | 1 | 0.0022 | 0.0022 | 0.0023 | 0.0026 | 0.0033 | 0.0041 | 82% |
| Si–S | 2.118 | 1 | 0.0022 | 0.0022 | 0.0023 | 0.0027 | 0.0033 | 0.0041 | 82% |
| Si–S | 2.125 | 1 | 0.0022 | 0.0022 | 0.0024 | 0.0027 | 0.0034 | 0.0042 | 83% |
| Si–S | 2.125 | 1 | 0.0022 | 0.0022 | 0.0024 | 0.0027 | 0.0034 | 0.0042 | 82% |
| Si–S | 2.125 | 1 | 0.0022 | 0.0022 | 0.0023 | 0.0027 | 0.0033 | 0.0041 | 83% |
| Si–S | 2.126 | 1 | 0.0022 | 0.0022 | 0.0024 | 0.0027 | 0.0034 | 0.0042 | 82% |
| Si–S | 2.126 | 1 | 0.0022 | 0.0022 | 0.0023 | 0.0027 | 0.0034 | 0.0042 | 83% |
| Si–S | 2.128 | 1 | 0.0022 | 0.0022 | 0.0024 | 0.0027 | 0.0034 | 0.0042 | 84% |
| Si–S | 2.130 | 1 | 0.0022 | 0.0022 | 0.0024 | 0.0028 | 0.0035 | 0.0043 | 81% |
| Si–S | 2.134 | 1 | 0.0023 | 0.0023 | 0.0025 | 0.0028 | 0.0036 | 0.0044 | 79% |
| Si–S | 2.135 | 1 | 0.0023 | 0.0023 | 0.0025 | 0.0028 | 0.0036 | 0.0045 | 79% |
| Si–S | 2.136 | 1 | 0.0022 | 0.0023 | 0.0024 | 0.0028 | 0.0036 | 0.0045 | 82% |
| Si–S | 2.138 | 1 | 0.0023 | 0.0023 | 0.0025 | 0.0029 | 0.0036 | 0.0045 | 78% |
| Si–S | 2.166 | 1 | 0.0024 | 0.0024 | 0.0026 | 0.0030 | 0.0039 | 0.0048 | 79% |
| Si–S | 2.169 | 1 | 0.0024 | 0.0024 | 0.0026 | 0.0031 | 0.0040 | 0.0050 | 76% |
| Si–S | 2.169 | 1 | 0.0024 | 0.0024 | 0.0026 | 0.0030 | 0.0039 | 0.0049 | 79% |
| Si–S | 2.170 | 1 | 0.0024 | 0.0024 | 0.0026 | 0.0031 | 0.0039 | 0.0049 | 79% |
| Si–S | 2.171 | 1 | 0.0024 | 0.0024 | 0.0027 | 0.0031 | 0.0040 | 0.0050 | 76% |
| Si–S | 2.179 | 1 | 0.0025 | 0.0025 | 0.0027 | 0.0032 | 0.0042 | 0.0052 | 75% |
| Cu–S | 2.260 | 1 | 0.0027 | 0.0030 | 0.0039 | 0.0052 | 0.0072 | 0.0094 | 68% |
| Cu–S | 2.260 | 1 | 0.0027 | 0.0030 | 0.0039 | 0.0052 | 0.0073 | 0.0095 | 67% |
| Cu–S | 2.266 | 1 | 0.0028 | 0.0030 | 0.0040 | 0.0053 | 0.0074 | 0.0096 | 67% |
| Cu–S | 2.295 | 1 | 0.0031 | 0.0034 | 0.0046 | 0.0061 | 0.0087 | 0.0113 | 72% |
| Cu–S | 2.305 | 1 | 0.0031 | 0.0035 | 0.0047 | 0.0064 | 0.0090 | 0.0118 | 71% |
| Cu–S | 2.306 | 1 | 0.0032 | 0.0035 | 0.0048 | 0.0065 | 0.0092 | 0.0121 | 69% |
| Cu–S | 2.356 | 1 | 0.0038 | 0.0049 | 0.0076 | 0.0106 | 0.0155 | 0.0204 | 65% |
| Cu–S | 2.363 | 1 | 0.0039 | 0.0049 | 0.0075 | 0.0106 | 0.0154 | 0.0202 | 63% |
| Cu–S | 2.372 | 1 | 0.0039 | 0.0050 | 0.0077 | 0.0108 | 0.0156 | 0.0206 | 62% |
| Cu–S | 2.396 | 1 | 0.0043 | 0.0058 | 0.0093 | 0.0132 | 0.0193 | 0.0255 | 61% |
| Cu–S | 2.418 | 1 | 0.0047 | 0.0070 | 0.0116 | 0.0166 | 0.0245 | 0.0324 | 58% |
| Cu–S | 2.426 | 1 | 0.0049 | 0.0077 | 0.0130 | 0.0188 | 0.0277 | 0.0367 | 56% |
| Ce–S | 2.785 | 1 | 0.0026 | 0.0030 | 0.0042 | 0.0057 | 0.0081 | 0.0107 | 69% |
| Ce–S | 2.792 | 1 | 0.0026 | 0.0029 | 0.0041 | 0.0056 | 0.0080 | 0.0105 | 68% |
| Ce–S | 2.813 | 1 | 0.0027 | 0.0031 | 0.0045 | 0.0061 | 0.0087 | 0.0115 | 66% |
| Ce–S | 2.847 | 1 | 0.0026 | 0.0030 | 0.0042 | 0.0057 | 0.0082 | 0.0107 | 59% |
| Ce–S | 2.861 | 1 | 0.0026 | 0.0031 | 0.0044 | 0.0060 | 0.0086 | 0.0113 | 58% |
| Ce–S | 2.886 | 1 | 0.0027 | 0.0033 | 0.0047 | 0.0065 | 0.0094 | 0.0123 | 55% |
| Ce–S | 2.896 | 1 | 0.0029 | 0.0034 | 0.0050 | 0.0069 | 0.0099 | 0.0130 | 55% |
| Ce–S | 2.900 | 1 | 0.0031 | 0.0037 | 0.0054 | 0.0075 | 0.0109 | 0.0143 | 54% |
| Ce–S | 2.912 | 1 | 0.0029 | 0.0034 | 0.0050 | 0.0069 | 0.0100 | 0.0131 | 58% |
| Ce–S | 2.915 | 1 | 0.0027 | 0.0033 | 0.0048 | 0.0066 | 0.0094 | 0.0124 | 54% |
| Ce–S | 2.919 | 1 | 0.0030 | 0.0036 | 0.0054 | 0.0074 | 0.0107 | 0.0141 | 51% |
| Ce–S | 2.921 | 1 | 0.0032 | 0.0038 | 0.0057 | 0.0079 | 0.0114 | 0.0150 | 51% |
| Ce–S | 2.931 | 1 | 0.0028 | 0.0034 | 0.0050 | 0.0069 | 0.0099 | 0.0130 | 54% |
| Ce–S | 2.933 | 1 | 0.0030 | 0.0036 | 0.0053 | 0.0074 | 0.0107 | 0.0140 | 56% |
| Ce–S | 2.939 | 1 | 0.0030 | 0.0036 | 0.0054 | 0.0075 | 0.0108 | 0.0142 | 55% |
| Ce–S | 2.943 | 1 | 0.0030 | 0.0037 | 0.0055 | 0.0077 | 0.0111 | 0.0146 | 53% |
| Ce–S | 2.945 | 1 | 0.0029 | 0.0035 | 0.0052 | 0.0073 | 0.0105 | 0.0138 | 53% |
| Ce–S | 2.946 | 1 | 0.0033 | 0.0041 | 0.0063 | 0.0088 | 0.0128 | 0.0169 | 48% |
| Ce–S | 2.949 | 1 | 0.0031 | 0.0039 | 0.0060 | 0.0084 | 0.0123 | 0.0162 | 53% |
| Ce–S | 2.949 | 1 | 0.0030 | 0.0037 | 0.0055 | 0.0076 | 0.0110 | 0.0144 | 47% |
| Ce–S | 2.952 | 1 | 0.0030 | 0.0037 | 0.0056 | 0.0078 | 0.0114 | 0.0149 | 51% |
| Ce–S | 2.957 | 1 | 0.0031 | 0.0038 | 0.0058 | 0.0081 | 0.0117 | 0.0154 | 51% |
| Ce–S | 2.963 | 1 | 0.0027 | 0.0033 | 0.0050 | 0.0070 | 0.0100 | 0.0132 | 49% |
| Ce–S | 2.974 | 1 | 0.0032 | 0.0040 | 0.0061 | 0.0086 | 0.0125 | 0.0164 | 45% |
| Ce–S | 2.975 | 1 | 0.0027 | 0.0034 | 0.0052 | 0.0072 | 0.0104 | 0.0137 | 48% |
| Ce–S | 2.988 | 1 | 0.0035 | 0.0043 | 0.0066 | 0.0092 | 0.0134 | 0.0177 | 53% |
| Ce–S | 2.997 | 1 | 0.0027 | 0.0035 | 0.0053 | 0.0074 | 0.0108 | 0.0142 | 45% |
| Ce–S | 2.998 | 1 | 0.0035 | 0.0042 | 0.0065 | 0.0092 | 0.0133 | 0.0176 | 52% |
| Ce–S | 3.000 | 1 | 0.0032 | 0.0039 | 0.0060 | 0.0084 | 0.0122 | 0.0161 | 47% |
| Ce–S | 3.002 | 1 | 0.0032 | 0.0042 | 0.0066 | 0.0093 | 0.0135 | 0.0178 | 40% |
| Ce–S | 3.004 | 1 | 0.0035 | 0.0043 | 0.0067 | 0.0094 | 0.0136 | 0.0180 | 52% |
| Ce–S | 3.010 | 1 | 0.0032 | 0.0040 | 0.0062 | 0.0086 | 0.0126 | 0.0165 | 41% |
| Ce–S | 3.021 | 1 | 0.0033 | 0.0041 | 0.0063 | 0.0089 | 0.0129 | 0.0170 | 45% |
| Ce–S | 3.023 | 1 | 0.0034 | 0.0045 | 0.0071 | 0.0101 | 0.0147 | 0.0194 | 37% |
| Ce–S | 3.029 | 1 | 0.0033 | 0.0043 | 0.0068 | 0.0095 | 0.0139 | 0.0184 | 42% |
| Ce–S | 3.048 | 1 | 0.0034 | 0.0044 | 0.0069 | 0.0098 | 0.0142 | 0.0187 | 41% |
| Ce–S | 3.050 | 1 | 0.0033 | 0.0043 | 0.0068 | 0.0096 | 0.0139 | 0.0184 | 35% |
| Ce–S | 3.050 | 1 | 0.0035 | 0.0048 | 0.0078 | 0.0111 | 0.0162 | 0.0214 | 33% |
| Ce–S | 3.051 | 1 | 0.0033 | 0.0043 | 0.0066 | 0.0094 | 0.0136 | 0.0180 | 48% |
| Ce–S | 3.053 | 1 | 0.0038 | 0.0051 | 0.0082 | 0.0116 | 0.0171 | 0.0225 | 41% |
| Ce–S | 3.065 | 1 | 0.0040 | 0.0054 | 0.0087 | 0.0125 | 0.0183 | 0.0242 | 41% |
| Ce–S | 3.070 | 1 | 0.0035 | 0.0047 | 0.0075 | 0.0106 | 0.0155 | 0.0205 | 38% |
| Ce–S | 3.070 | 1 | 0.0036 | 0.0048 | 0.0078 | 0.0110 | 0.0161 | 0.0213 | 48% |
| Ce–S | 3.089 | 1 | 0.0037 | 0.0049 | 0.0079 | 0.0113 | 0.0166 | 0.0219 | 44% |
| Ce–S | 3.170 | 1 | 0.0041 | 0.0058 | 0.0097 | 0.0139 | 0.0204 | 0.0270 | 29% |
| Ce–Cu | 3.085 | 1 | 0.0028 | 0.0039 | 0.0066 | 0.0095 | 0.0140 | 0.0185 | 42% |
| Ce–Cu | 3.094 | 1 | 0.0028 | 0.0040 | 0.0067 | 0.0097 | 0.0143 | 0.0190 | 42% |
| Ce–Cu | 3.099 | 1 | 0.0028 | 0.0041 | 0.0069 | 0.0100 | 0.0147 | 0.0194 | 43% |
| Ce–Cu | 3.597 | 1 | 0.0043 | 0.0085 | 0.0158 | 0.0233 | 0.0347 | 0.0461 | 13% |
| Ce–Cu | 3.679 | 1 | 0.0047 | 0.0098 | 0.0183 | 0.0271 | 0.0404 | 0.0537 | 9% |
| Ce–Cu | 3.701 | 1 | 0.0048 | 0.0104 | 0.0195 | 0.0289 | 0.0431 | 0.0573 | 8% |

Where a shell is narrow, a measurement sees its thermal σ² and the static variance of its lengths added together. By kind, and split at any gap of over 0.2 Å, these are:

| Pair | Contacts in the primitive cell | Mean length (Å) | Static variance (Å²) | Thermal σ² at 20 K (Å²) | At 300 K | Range of lengths (Å) | Range of σ² at 300 K |
| --- | --- | --- | --- | --- | --- | --- | --- |
| Si–F | 3 | 1.642 | 0.0000 | 0.0021 | 0.0023 | 1.641 to 1.643 | 0.0022 to 0.0023 |
| Ce–F | 3 | 2.517 | 0.0004 | 0.0033 | 0.0078 | 2.491 to 2.540 | 0.0070 to 0.0084 |
| Si–S | 33 | 2.112 | 0.0019 | 0.0022 | 0.0027 | 2.020 to 2.179 | 0.0021 to 0.0032 |
| Cu–S | 12 | 2.335 | 0.0034 | 0.0036 | 0.0096 | 2.260 to 2.426 | 0.0052 to 0.0188 |
| Ce–S | 45 | 2.969 | 0.0063 | 0.0031 | 0.0084 | 2.785 to 3.170 | 0.0056 to 0.0139 |
| Ce–Cu from 3.08 Å | 3 | 3.093 | 0.0000 | 0.0028 | 0.0097 | 3.085 to 3.099 | 0.0095 to 0.0100 |
| Ce–Cu from 3.60 Å | 3 | 3.659 | 0.0020 | 0.0046 | 0.0264 | 3.597 to 3.701 | 0.0233 to 0.0289 |

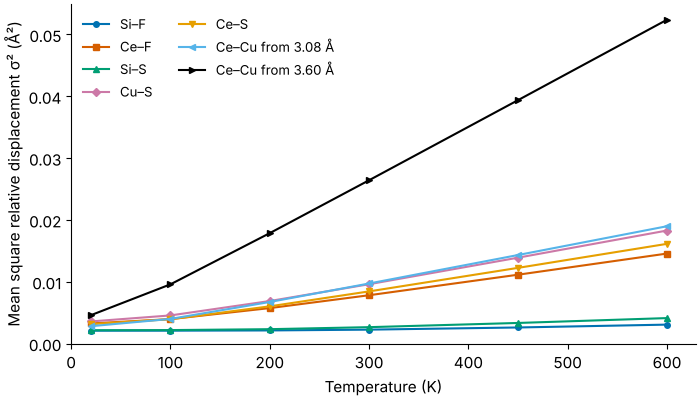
The mean σ² of each kind of near contact in S6. A stiff bond has a small value that rises slowly.

#### Pair distribution

Every pair within 13.5 Å adds a Gaussian of variance σ² at its distance. With ρᵢⱼ(r) the pairs of two elements per Å and per atom, each counted from both of its atoms, ρ the atoms per Å³ and w an element's weight, G(r) = Σ wᵢ·wⱼ·ρᵢⱼ(r)/(⟨w⟩²·r) − 4πr·ρ. Here ρ = 1/21.349. For X-rays w is taken as the atomic number, and for neutrons it is the natural element's scattering length in pymatgen's table. At 300 K, in 1/Å²:

| r (Å) | X-rays | neutrons |
| --- | --- | --- |
| 1.20 | −0.71 | −0.71 |
| 1.30 | −0.77 | −0.77 |
| 1.40 | −0.82 | −0.82 |
| 1.50 | −0.88 | −0.87 |
| 1.60 | −0.82 | −0.23 |
| 1.70 | −0.92 | −0.53 |
| 1.80 | −1.06 | −1.06 |
| 1.90 | −1.11 | −1.10 |
| 2.00 | −0.63 | −0.28 |
| 2.10 | 0.66 | 1.85 |
| 2.20 | −0.03 | 0.70 |
| 2.30 | −0.46 | −0.04 |
| 2.40 | −0.76 | −0.44 |
| 2.50 | −1.00 | −0.74 |
| 2.60 | −1.28 | −1.16 |
| 2.70 | −1.17 | −1.33 |
| 2.80 | 0.18 | −0.68 |
| 2.90 | 2.36 | 0.53 |
| 3.00 | 2.87 | 0.94 |
| 3.10 | 1.19 | 0.20 |
| 3.20 | −0.31 | −0.48 |
| 3.30 | −0.51 | −0.31 |
| 3.40 | −0.13 | 0.26 |
| 3.50 | 0.24 | 0.88 |
| 3.60 | 0.44 | 1.17 |
| 3.70 | 0.32 | 0.85 |
| 3.80 | 0.06 | 0.39 |
| 3.90 | −0.54 | −0.16 |
| 4.00 | −1.00 | −0.53 |
| 4.10 | −0.93 | −0.53 |
| 4.20 | −0.58 | −0.33 |
| 4.30 | −0.32 | −0.16 |
| 4.40 | −0.42 | −0.22 |
| 4.50 | −0.72 | −0.46 |
| 4.60 | −1.01 | −0.78 |
| 4.70 | −0.89 | −0.91 |
| 4.80 | −0.02 | −0.61 |
| 4.90 | 0.64 | −0.24 |
| 5.00 | 0.55 | −0.05 |
| 5.10 | 0.50 | 0.23 |
| 5.20 | 0.77 | 0.58 |
| 5.30 | 0.77 | 0.69 |
| 5.40 | 0.41 | 0.57 |
| 5.50 | 0.54 | 0.70 |
| 5.60 | 1.63 | 1.32 |
| 5.70 | 2.24 | 1.58 |
| 5.80 | 0.92 | 0.75 |
| 5.90 | −0.53 | −0.19 |
| 6.00 | −0.45 | −0.27 |
| 6.10 | 0.14 | −0.01 |
| 6.20 | 0.00 | −0.16 |
| 6.30 | −0.47 | −0.51 |
| 6.40 | −0.78 | −0.79 |
| 6.50 | −0.96 | −0.93 |
| 6.60 | −0.98 | −0.80 |
| 6.70 | −0.92 | −0.48 |
| 6.80 | −0.83 | −0.13 |
| 6.90 | −0.50 | 0.29 |
| 7.00 | −0.15 | 0.59 |
| 7.10 | −0.12 | 0.48 |
| 7.20 | −0.04 | 0.16 |
| 7.30 | 0.32 | −0.10 |
| 7.40 | 0.47 | −0.24 |
| 7.50 | 0.44 | −0.20 |
| 7.60 | 0.79 | 0.03 |
| 7.70 | 1.13 | 0.29 |
| 7.80 | 1.14 | 0.47 |
| 7.90 | 0.83 | 0.44 |
| 8.00 | 0.33 | 0.10 |

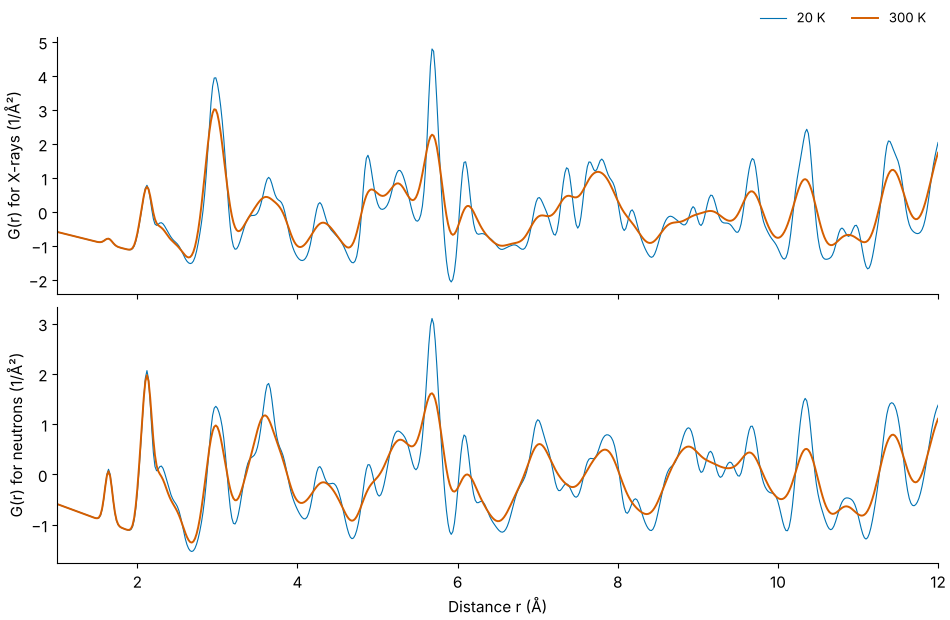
The reduced pair distribution function of S6 at 20 and 300 K, weighted for X-rays and for neutrons. The peaks' widths come from harmonic vibration alone, with no instrument's blur.

#### Kinetic energies and isotopes

An atom's kinetic energy K is half of its share of every mode's energy, and its mean force constant is its mass times its mean square angular frequency. K exceeds the classical 3kT/2 by an amount that, when hot, goes as the force constant over the mass, so among one element's sites the stiffest draws the heavy isotopes most. Modes too soft to count elsewhere are given their classical energy here. For a nominal isotope one unit heavier than the element's mean mass m, whether or not it has one, ln β = (K/kT − 3/2)/(m + 1), to first order in the mass. For the first site below at 300 K that is (47.880/25.852 − 1.5)/(19.00 + 1) = 17.61×10⁻³. Between two phases at equilibrium the difference of their 1000 ln β is the vibrational part of the fractionation, per thousand. In the heaviest elements the nucleus's size matters more.

| Element | Atoms | Nearest neighbour (Å) | K at 20 K (meV) | K at 300 K | K at 600 K | Force constant (N/m) | 1000 ln β at 300 K | At 600 K |
| --- | --- | --- | --- | --- | --- | --- | --- | --- |
| F | 1 | 1.643 | 28.041 | 47.880 | 82.540 | 156 | 17.61 | 4.82 |
| F | 1 | 1.643 | 28.534 | 48.103 | 82.659 | 159 | 18.04 | 4.94 |
| F | 1 | 1.641 | 28.013 | 47.878 | 82.543 | 156 | 17.60 | 4.82 |
| Si | 1 | 2.082 | 37.924 | 52.231 | 84.787 | 331 | 17.89 | 4.81 |
| Si | 1 | 2.020 | 37.315 | 51.999 | 84.684 | 326 | 17.58 | 4.74 |
| Si | 1 | 1.643 | 40.471 | 54.343 | 86.071 | 392 | 20.70 | 5.66 |
| Si | 1 | 2.084 | 37.672 | 52.065 | 84.690 | 326 | 17.67 | 4.74 |
| Si | 1 | 2.026 | 37.372 | 52.017 | 84.690 | 327 | 17.61 | 4.74 |
| Si | 1 | 1.641 | 40.572 | 54.465 | 86.146 | 396 | 20.86 | 5.71 |
| Si | 1 | 2.083 | 37.692 | 52.099 | 84.712 | 327 | 17.72 | 4.76 |
| Si | 1 | 2.021 | 37.269 | 51.979 | 84.675 | 326 | 17.56 | 4.73 |
| Si | 1 | 1.643 | 40.298 | 54.267 | 86.030 | 391 | 20.60 | 5.63 |
| S | 1 | 2.050 | 21.790 | 44.299 | 80.477 | 152 | 6.46 | 1.71 |
| S | 1 | 2.020 | 22.340 | 44.647 | 80.684 | 163 | 6.87 | 1.83 |
| S | 1 | 2.115 | 25.172 | 45.034 | 80.820 | 168 | 7.32 | 1.91 |
| S | 1 | 2.135 | 24.086 | 44.435 | 80.493 | 151 | 6.62 | 1.72 |
| S | 1 | 2.136 | 25.439 | 45.578 | 81.129 | 185 | 7.96 | 2.09 |
| S | 1 | 2.130 | 25.997 | 45.813 | 81.257 | 192 | 8.23 | 2.17 |
| S | 1 | 2.108 | 24.196 | 44.627 | 80.606 | 157 | 6.84 | 1.78 |
| S | 1 | 2.082 | 22.179 | 44.309 | 80.467 | 151 | 6.47 | 1.70 |
| S | 1 | 2.126 | 25.600 | 45.245 | 80.930 | 174 | 7.57 | 1.97 |
| S | 1 | 2.052 | 21.710 | 44.231 | 80.441 | 150 | 6.38 | 1.69 |
| S | 1 | 2.026 | 21.845 | 44.601 | 80.660 | 162 | 6.81 | 1.82 |
| S | 1 | 2.118 | 24.589 | 44.788 | 80.689 | 162 | 7.03 | 1.83 |
| S | 1 | 2.134 | 24.273 | 44.515 | 80.536 | 154 | 6.71 | 1.74 |
| S | 1 | 2.128 | 24.621 | 45.633 | 81.169 | 187 | 8.02 | 2.11 |
| S | 1 | 2.126 | 24.775 | 45.602 | 81.149 | 186 | 7.98 | 2.10 |
| S | 1 | 2.100 | 23.982 | 44.574 | 80.582 | 156 | 6.78 | 1.77 |
| S | 1 | 2.084 | 21.807 | 44.106 | 80.357 | 145 | 6.23 | 1.64 |
| S | 1 | 2.125 | 25.749 | 45.310 | 80.963 | 176 | 7.64 | 1.99 |
| S | 1 | 2.051 | 22.125 | 44.376 | 80.518 | 154 | 6.55 | 1.73 |
| S | 1 | 2.021 | 22.427 | 44.679 | 80.700 | 164 | 6.90 | 1.84 |
| S | 1 | 2.115 | 25.036 | 44.990 | 80.797 | 167 | 7.27 | 1.90 |
| S | 1 | 2.138 | 24.307 | 44.513 | 80.533 | 153 | 6.71 | 1.74 |
| S | 1 | 2.125 | 25.395 | 45.683 | 81.190 | 188 | 8.08 | 2.13 |
| S | 1 | 2.125 | 24.927 | 45.732 | 81.222 | 190 | 8.14 | 2.14 |
| S | 1 | 2.107 | 23.760 | 44.463 | 80.520 | 153 | 6.65 | 1.73 |
| S | 1 | 2.083 | 21.552 | 44.023 | 80.314 | 143 | 6.14 | 1.61 |
| S | 1 | 2.118 | 25.676 | 45.283 | 80.952 | 175 | 7.61 | 1.99 |
| Cu | 1 | 2.260 | 11.274 | 40.211 | 78.283 | 74 | 0.86 | 0.22 |
| Cu | 1 | 2.260 | 10.979 | 40.185 | 78.271 | 72 | 0.84 | 0.21 |
| Cu | 1 | 2.266 | 10.997 | 40.165 | 78.260 | 71 | 0.83 | 0.21 |
| Ce | 1 | 2.813 | 10.407 | 39.910 | 78.128 | 128 | 0.31 | 0.08 |
| Ce | 1 | 2.521 | 9.848 | 39.791 | 78.068 | 114 | 0.28 | 0.07 |
| Ce | 1 | 2.785 | 10.459 | 39.925 | 78.136 | 129 | 0.31 | 0.08 |
| Ce | 1 | 2.491 | 9.980 | 39.818 | 78.082 | 117 | 0.29 | 0.07 |
| Ce | 1 | 2.792 | 10.444 | 39.921 | 78.134 | 129 | 0.31 | 0.08 |
| Ce | 1 | 2.540 | 9.896 | 39.792 | 78.069 | 114 | 0.28 | 0.07 |

### Limits

As a test, six supercells were drawn from the harmonic phonons' own distribution of displacements, with zero-point motion. This is the rms force that the harmonic constants miss in them, as a share of the whole, at the first of 100, 300 and 600 K where it passes 40%. The test's supercell is smaller than the phonons', and has harmonic constants of its own. A large share need not shift an element's mean frequency much.

| T (K) | All atoms of S6 | F | Si | S | Cu | Ce |
| --- | --- | --- | --- | --- | --- | --- |
| 300 | 23% | 29% | 21% | 23% | 43% | 24% |

The motion is harmonic, so the peaks are symmetric. These values have no error bar of their own. The potential has no spins, so magnetic order, its heat capacity and its coupling to the lattice are left out. For Cu in S6 43% of the rms force isn't harmonic at 300 K, so that element's motion is rough from there. No separate long-range electric term is added to the phonons, so the splitting of longitudinal from transverse optical modes is missing at Γ and rough near it.

## Optical properties of Ce2CuSi3S9F in polymorph S6

It is one ordered structure, in space group P1.

#### Set-up

The cell has 48 atoms, and these vectors in Å, which fix the axes x, y and z and all fractional coordinates: a₁ = (5.6985, 0.0150, -0.0162); a₂ = (-0.6061, 12.4687, 0.0011); a₃ = (-1.7848, -5.5198, 14.5933). The ground state is that of r²SCAN+rVV10 in VASP, at 600 eV on a 3×2×1 mesh, with 324 valence electrons. A Hubbard U − J of 6.3 eV on the f shell of Ce is added, as calculated in VASP for this composition, from linear response, and the structure is kept as it was relaxed, without a U and with the relaxation's own spins. The spins are in the lowest collinear order that was found for a cell of 48 atoms, with opposed sublattices.

```
       N       E                     dE             d eps       ncg     rms          rms(c)
DAV:   1    -0.578644804449E+03   -0.57864E+03   -0.56230E-03  4620   0.174E-01    0.470E-02
DAV:   2    -0.578644888679E+03   -0.84230E-04   -0.68986E-04  3840   0.458E-02    0.422E-02
DAV:   3    -0.578644930533E+03   -0.41854E-04   -0.51976E-05  3060   0.380E-02    0.348E-02
DAV:   4    -0.578645012629E+03   -0.82096E-04   -0.63565E-05  3195   0.575E-02    0.305E-02
DAV:   5    -0.578645021972E+03   -0.93426E-05   -0.40947E-05  3030   0.252E-02
   1 F= -.57864502E+03 E0= -.57864502E+03  d E =-.570052E-25  mag=     0.0000
```

Its density was then held while many empty bands were found on other meshes. ε₂ is the sum of the squared dipoles of all the vertical transitions at each energy, broadened by Gaussians of 0.1 eV, since tetrahedra need too much memory in so large a cell. This treats electrons and holes as independent, so it has no excitons, no local fields and no transitions that need a phonon. These are the optical run's main settings.

```
ENCUT = 600
NBANDS = 452
ISMEAR = 0
SIGMA = 0.1
ISPIN = 2
LDAU = True
LDAUL = -1 -1 -1 -1 3
LDAUU = 0.0 0.0 0.0 0.0 6.3
METAGGA = R2SCAN
LUSE_VDW = True
BPARAM = 11.95
CPARAM = 0.0093
ICHARG = 11
LOPTICS = True
OMEGAMAX = 120
NEDOS = 12001
CSHIFT = 1e-06
```

#### Convergence

On the 3×1×1 mesh VASP's real part begins with the static tensor:

```
  frequency dependent      REAL DIELECTRIC FUNCTION (independent particle, no local field effects) density-density
     E(ev)        X           Y           Z
    0.000000    6.247556    5.954549    6.220604
```

On the 4×2×2 mesh VASP's real part begins with the static tensor:

```
  frequency dependent      REAL DIELECTRIC FUNCTION (independent particle, no local field effects) density-density
     E(ev)        X           Y           Z
    0.000000    6.229505    5.957115    6.180127
```

| Mesh | Distinct points | Bands | Complete to (eV) | Least direct gap (eV) | ε₁(0) along x | Along y | Along z | Mean |
| --- | --- | --- | --- | --- | --- | --- | --- | --- |
| 3×1×1 | 2 | 480 | 20.31 | 2.249 | 6.247 | 5.953 | 6.220 | 6.140 |
| 4×2×2 | 12 | 480 | 20.14 | 2.249 | 6.229 | 5.956 | 6.179 | 6.121 |

A run is complete up to its top band's lowest level, measured from the valence top. VASP rounds the number of bands up to suit its processors, so two meshes can have unlike numbers. The finer mesh is the one used from here on. As a check, the static limit was also summed directly from the dipoles at the mesh's points, as ε = 1 + (8π e²/V) Σ w r²/ΔE, where r² is the squared dipole as a mean over x, y and z, with e² = 14.400 eV Å, V = 1036.66 Å³ and w each point's weight with its spins. That gives 6.121, against 6.122 from VASP. Up to 18 eV, where both runs are complete, this sum is 6.000 on the coarser mesh and 5.982 on the finer. The table shows how this sum and the oscillator strengths build up with the transitions' energy.

| Up to (eV) | ε₁(0) so far | Electrons' worth of strength |
| --- | --- | --- |
| 3 | 1.136 | 0.79 |
| 4 | 1.762 | 6.73 |
| 5 | 2.516 | 18.31 |
| 6 | 3.340 | 37.11 |
| 7 | 4.093 | 60.96 |
| 8 | 4.673 | 85.34 |
| 9 | 5.064 | 106.40 |
| 10 | 5.333 | 124.55 |
| 12 | 5.680 | 155.63 |
| 14 | 5.856 | 177.66 |
| 16 | 5.937 | 191.09 |
| 18 | 5.982 | 200.79 |
| 20 | 6.007 | 207.63 |
| 22 | 6.062 | 225.85 |
| 24 | 6.096 | 239.31 |
| 26 | 6.108 | 244.94 |
| 28 | 6.114 | 248.17 |
| 30 | 6.117 | 250.21 |
| all | 6.121 | 253.57 |

A complete set of bands would give about the cell's 324 electrons, so 70 are missing, all in transitions above 20.14 eV. One electron's strength at the energy ΔE adds (4π e² ħ²/mV)/ΔE² = 1.33 eV²/ΔE² to the static permittivity. So the permittivity here is too low, by at most 70 × 1.33/20.14² = 0.23, and by less as far as those transitions lie higher.

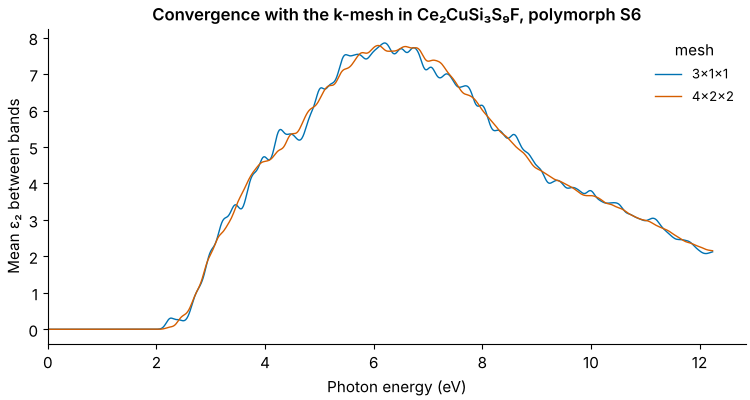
The mean ε₂ of transitions between bands on each k-mesh, as calculated, with no shift and no further smoothing.

#### The gap

The band edges were sought on the finer mesh and in a further run at the held density, at Γ and at the points where the band edges lay without a U. These are VASP's levels in eV round the gap, where the edges and the least direct gap lie.

```
 spin component 1
 k-point    12 :       0.5000    0.5000    0.5000
  band No.  band energies     occupation
    161       4.4800      1.00000
    162       4.5082      1.00000
    163       6.9640      0.00000
    164       7.0874      0.00000
 spin component 1
 k-point     1 :       0.0000    0.0000    0.0000
  band No.  band energies     occupation
    161       4.4072      1.00000
    162       4.4578      1.00000
    163       6.7069      0.00000
    164       7.1596      0.00000
```

So r²SCAN+rVV10+U has the valence top at (0.5, 0.5, 0.5), spin 1 and the conduction bottom at Γ, spin 1, and its gap is 6.7069 − 4.5082 = 2.199 eV. The least direct gap is 2.249 eV, at Γ, spin 1.

A semilocal functional tends to make gaps too narrow, so the levels were calculated again in the hybrid HSE06, with no U. On the mesh first chosen it gave no result, so a second one stands in. It was run at 500 eV on a 2×1×1 mesh, with the points where the band edges lay without a U added at no weight where the mesh lacks them. r²SCAN+U was run first with the same settings and no rVV10, to give the starting orbitals and a gap to compare with.

```
 spin component 1
 k-point     1 :       0.0000    0.0000    0.0000
  band No.  band energies     occupation
    161       4.4348      1.00000
    162       4.4825      1.00000
    163       6.7399      0.00000
    164       7.2044      0.00000
 k-point     2 :       0.5000    0.0000    0.0000
  band No.  band energies     occupation
    161       4.4395      1.00000
    162       4.4755      1.00000
    163       7.0477      0.00000
    164       7.1532      0.00000
 k-point     3 :       0.3333    0.0000    0.0000
  band No.  band energies     occupation
    161       4.4388      1.00000
    162       4.4817      1.00000
    163       7.0029      0.00000
    164       7.1139      0.00000
 spin component 2
 k-point     1 :       0.0000    0.0000    0.0000
  band No.  band energies     occupation
    161       4.4337      1.00000
    162       4.4859      1.00000
    163       6.7593      0.00000
    164       7.1716      0.00000
 k-point     2 :       0.5000    0.0000    0.0000
  band No.  band energies     occupation
    161       4.4334      1.00000
    162       4.4751      1.00000
    163       7.1187      0.00000
    164       7.1357      0.00000
 k-point     3 :       0.3333    0.0000    0.0000
  band No.  band energies     occupation
    161       4.4372      1.00000
    162       4.4803      1.00000
    163       7.0318      0.00000
    164       7.1634      0.00000
```

Its gap is 6.7399 − 4.4859 = 2.254 eV, and its least direct gap among these few points 2.257 eV. The hybrid then took these settings and cycles.

```
ENCUT = 500
NBANDS = 224
ISPIN = 2
GGA = PE
LHFCALC = True
HFSCREEN = 0.20787
PRECFOCK = Fast
```

```
       N       E                     dE             d eps       ncg     rms          rms(c)
DAV:   1    -0.330714573026E+03   -0.33071E+03   -0.61632E+00  4416   0.191E+01    0.726E+00
DAV:   2    -0.330954223911E+03   -0.23965E+00   -0.25459E+00  3664   0.776E+00    0.517E+00
DAV:   3    -0.330967672217E+03   -0.13448E-01   -0.27432E-01  4960   0.224E+00    0.439E+00
DAV:   4    -0.330971736395E+03   -0.40642E-02   -0.62963E-02  4128   0.755E-01    0.337E+00
DAV:   5    -0.330971638873E+03    0.97522E-04   -0.92547E-03  3104   0.524E-01    0.246E+00
DAV:   6    -0.330971399154E+03    0.23972E-03   -0.14602E-03  2672   0.180E-01    0.185E+00
DAV:   7    -0.330971350350E+03    0.48804E-04   -0.93629E-04  2272   0.153E-01
   1 F= -.33097135E+03 E0= -.33097135E+03  d E =-.643793E-27  mag=     0.0000
```

These are its levels at every point that was run.

```
 spin component 1
 k-point     1 :       0.0000    0.0000    0.0000
  band No.  band energies     occupation
    161       3.7504      1.00000
    162       3.7794      1.00000
    163       6.9307      0.00000
    164       7.3172      0.00000
 k-point     2 :       0.5000    0.0000    0.0000
  band No.  band energies     occupation
    161       3.7614      1.00000
    162       3.7933      1.00000
    163       7.1642      0.00000
    164       7.2864      0.00000
 k-point     3 :       0.3333    0.0000    0.0000
  band No.  band energies     occupation
    161       3.7643      1.00000
    162       3.7891      1.00000
    163       7.1637      0.00000
    164       7.2331      0.00000
 spin component 2
 k-point     1 :       0.0000    0.0000    0.0000
  band No.  band energies     occupation
    161       3.7563      1.00000
    162       3.8154      1.00000
    163       6.9360      0.00000
    164       7.3056      0.00000
 k-point     2 :       0.5000    0.0000    0.0000
  band No.  band energies     occupation
    161       3.7523      1.00000
    162       3.7886      1.00000
    163       7.2104      0.00000
    164       7.2293      0.00000
 k-point     3 :       0.3333    0.0000    0.0000
  band No.  band energies     occupation
    161       3.7540      1.00000
    162       3.7879      1.00000
    163       7.1557      0.00000
    164       7.2507      0.00000
```

The valence top lies at Γ in spin 2 and the conduction bottom at Γ in spin 1, so the gap is 6.9307 − 3.8154 = 3.115 eV. Among these points the least direct gap is 3.121 eV, at Γ. At the same settings the hybrid thus changes the gap by +0.861 eV. Those settings, with no rVV10, a lower cutoff and fewer points, take the gap from r²SCAN+rVV10+U's 2.199 to 2.254 eV, which no error bar here covers. Against the gap of the spectrum's own bands, HSE06's lies 3.1153 − 2.1987 = 0.9166 eV higher. Moving all their empty levels up by that puts their least direct gap at 2.249 + 0.917 = 3.17 eV.

These are the gaps within each spin, from the levels of those two runs.

| Spin | r²SCAN+U (eV) | HSE06 (eV) | Change |
| --- | --- | --- | --- |
| 1 | 2.257 | 3.137 | +0.880 |
| 2 | 2.273 | 3.121 | +0.848 |

Heavy atoms' orbitals make up part of the band edges, so r²SCAN+U was also run with spinors and spin–orbit coupling, self-consistently on a 2×1×1 mesh with the points where the band edges lay without a U added, and with the spins along z. These are the edges without the coupling, and then with it, where each level holds one electron.

```
 spin component 2
 k-point     1 :       0.0000    0.0000    0.0000
  band No.  band energies     occupation
    161       4.4348      1.00000
    162       4.4873      1.00000
    163       6.7333      0.00000
    164       7.1511      0.00000
```

```
 k-point     3 :       0.3333    0.0000    0.0000
  band No.  band energies     occupation
    321       4.4384      1.00000
    322       4.4596      1.00000
    323       4.4914      1.00000
    324       4.4979      1.00000
    325       7.0020      0.00000
    326       7.0299      0.00000
    327       7.1227      0.00000
    328       7.1399      0.00000
 k-point     1 :       0.0000    0.0000    0.0000
  band No.  band energies     occupation
    321       4.4460      1.00000
    322       4.4481      1.00000
    323       4.4944      1.00000
    324       4.4974      1.00000
    325       6.7423      0.00000
    326       6.7587      0.00000
    327       7.1818      0.00000
    328       7.1849      0.00000
```

The gap goes from 6.7333 − 4.4873 = 2.246 eV to 6.7423 − 4.4979 = 2.244 eV, a change of -0.002 eV. Added to HSE06's gap, that gives 3.11 eV. The spectrum below leaves the coupling out.

#### Which transitions are allowed

A transition's oscillator strength along an axis is f = ΔE |r|² / (ħ²/2m), with r the dipole between its two states, read from VASP's file WAVEDER. It is added up over degenerate levels, for one spin. ħ²/2m is 3.810 eV Å². Here and below, physical constants are CODATA's. V1 is the highest filled band and C1 the lowest empty one. Here a transition counts as allowed if f reaches 0.05 along some axis, as forbidden if it stays under 0.001, and as weak in between. These are the lowest at the points of the further run, among those from at most the 11 highest filled bands to at most the 7 lowest empty ones, with r²SCAN+rVV10+U's own energies.

At Γ:

| ΔE (eV) | Spin | From | To | r² along x, y, z (Å²) | f along x | f along y | f along z | Kind |
| --- | --- | --- | --- | --- | --- | --- | --- | --- |
| 2.249 | 1 | V1 (Cu d 69% and S p 25%) | C1 (Ce d 61% and S p 10%) | 0.0341, 0.0024, 0.3734 | 0.0201 | 0.0014 | 0.2204 | allowed |
| 2.254 | 2 | V1 (Cu d 69% and S p 25%) | C1 (Ce d 61%) | 0.0294, 0.0070, 0.3552 | 0.0174 | 0.0042 | 0.2102 | allowed |
| 2.300 | 1 | V2 (Cu d 70% and S p 21%) | C1 (Ce d 61% and S p 10%) | 0.0008, 0.0082, 0.0053 | 0.0005 | 0.0049 | 0.0032 | weak |
| 2.308 | 2 | V2 (Cu d 70% and S p 21%) | C1 (Ce d 61%) | 0.0010, 0.0078, 0.0055 | 0.0006 | 0.0047 | 0.0033 | weak |
| 2.367 | 1 | V3 (Cu d 69% and S p 23%) | C1 (Ce d 61% and S p 10%) | 0.0004, 0.0019, 0.0083 | 0.0003 | 0.0012 | 0.0052 | weak |
| 2.375 | 2 | V3 (Cu d 68% and S p 24%) | C1 (Ce d 61%) | 0.0000, 0.0025, 0.0058 | 0.0000 | 0.0016 | 0.0036 | weak |
| 2.390 | 2 | V4 (Cu d 63% and S p 30%) | C1 (Ce d 61%) | 0.0123, 0.2137, 0.0026 | 0.0077 | 0.1341 | 0.0016 | allowed |
| 2.393 | 1 | V4 (Cu d 62% and S p 31%) | C1 (Ce d 61% and S p 10%) | 0.0110, 0.2194, 0.0012 | 0.0069 | 0.1378 | 0.0007 | allowed |
| 2.418 | 1 | V5 (Cu d 64% and S p 29%) | C1 (Ce d 61% and S p 10%) | 0.0095, 0.0348, 0.0008 | 0.0060 | 0.0221 | 0.0005 | weak |
| 2.424 | 2 | V5 (Cu d 64% and S p 29%) | C1 (Ce d 61%) | 0.0087, 0.0379, 0.0024 | 0.0055 | 0.0241 | 0.0015 | weak |
| 2.484 | 1 | V6 (Cu d 69% and S p 24%) | C1 (Ce d 61% and S p 10%) | 0.0038, 0.0812, 0.0002 | 0.0025 | 0.0529 | 0.0001 | allowed |
| 2.490 | 2 | V6 (Cu d 69% and S p 24%) | C1 (Ce d 61%) | 0.0025, 0.0840, 0.0014 | 0.0016 | 0.0549 | 0.0009 | allowed |

At (0.333, 0, 0):

| ΔE (eV) | Spin | From | To | r² along x, y, z (Å²) | f along x | f along y | f along z | Kind |
| --- | --- | --- | --- | --- | --- | --- | --- | --- |
| 2.521 | 1 | V1 (Cu d 69% and S p 23%) | C1 (Ce d 54%, Si s 14% and S p 10%) | 0.0040, 0.0128, 0.0080 | 0.0027 | 0.0084 | 0.0053 | weak |
| 2.535 | 2 | V1 (Cu d 69% and S p 23%) | C1 (Ce d 52%, Si s 14% and S p 11%) | 0.0020, 0.0043, 0.0112 | 0.0013 | 0.0029 | 0.0075 | weak |
| 2.565 | 1 | V2 (Cu d 69% and S p 24%) | C1 (Ce d 54%, Si s 14% and S p 10%) | 0.0063, 0.0142, 0.0027 | 0.0043 | 0.0096 | 0.0018 | weak |
| 2.580 | 2 | V2 (Cu d 69% and S p 24%) | C1 (Ce d 52%, Si s 14% and S p 11%) | 0.0023, 0.0085, 0.0037 | 0.0016 | 0.0058 | 0.0025 | weak |
| 2.592 | 1 | V3 (Cu d 69% and S p 22%) | C1 (Ce d 54%, Si s 14% and S p 10%) | 0.0099, 0.0022, 0.0467 | 0.0068 | 0.0015 | 0.0318 | weak |
| 2.607 | 2 | V3 (Cu d 69% and S p 23%) | C1 (Ce d 52%, Si s 14% and S p 11%) | 0.0117, 0.0012, 0.0363 | 0.0080 | 0.0008 | 0.0248 | weak |
| 2.625 | 1 | V1 (Cu d 69% and S p 23%) | C2 (Ce d 54%, Si s 14% and S p 11%) | 0.0592, 0.0030, 0.0188 | 0.0408 | 0.0021 | 0.0129 | weak |
| 2.668 | 2 | V1 (Cu d 69% and S p 23%) | C2 (Ce d 52%, Si s 15% and S p 11%) | 0.0316, 0.0026, 0.0044 | 0.0221 | 0.0018 | 0.0031 | weak |
| 2.669 | 1 | V2 (Cu d 69% and S p 24%) | C2 (Ce d 54%, Si s 14% and S p 11%) | 0.0361, 0.0211, 0.0230 | 0.0253 | 0.0148 | 0.0161 | weak |
| 2.695 | 1 | V1 (Cu d 69% and S p 23%) | C3 (Ce d 58% and Si s 13%) | 0.0107, 0.0009, 0.0007 | 0.0076 | 0.0007 | 0.0005 | weak |
| 2.696 | 1 | V3 (Cu d 69% and S p 22%) | C2 (Ce d 54%, Si s 14% and S p 11%) | 0.0028, 0.0070, 0.0108 | 0.0020 | 0.0050 | 0.0076 | weak |
| 2.697 | 2 | V1 (Cu d 69% and S p 23%) | C3 (Ce d 58% and Si s 13%) | 0.0309, 0.0007, 0.0098 | 0.0219 | 0.0005 | 0.0069 | weak |

The lowest transition, at Γ, goes from Cu d 69% and S p 25% to Ce d 61% and S p 10%. It is allowed, with f = 0.220 along z.

#### The spectrum

These are rows of VASP's imaginary part, every 0.1 eV and then every 0.5, on the 4×2×2 mesh, from just under the gap, before any shift.

```
  frequency dependent IMAGINARY DIELECTRIC FUNCTION (independent particle, no local field effects) density-density
     E(ev)      X         Y         Z
    2.000000    0.000022    0.000003    0.000256
    2.100000    0.001255    0.000247    0.014303
    2.200000    0.010111    0.004981    0.110695
    2.300000    0.030196    0.054943    0.167685
    2.400000    0.144117    0.192174    0.337041
    2.500000    0.258681    0.354056    0.522295
    2.600000    0.357437    0.795769    0.495741
    2.700000    0.660352    1.355381    0.671332
    2.800000    1.029793    1.638246    0.969899
    2.900000    1.602248    1.878482    1.543715
    3.000000    2.014063    2.224978    1.947819
    3.100000    2.391479    2.525874    2.319974
    3.200000    2.675274    2.657535    2.560987
    3.300000    3.014430    2.732425    2.763424
    3.400000    3.359601    2.870503    3.132881
    3.500000    3.654239    3.105700    3.730131
    3.600000    3.785852    3.251559    4.330424
    3.700000    4.049376    3.473499    4.816096
    3.800000    4.282587    3.582996    5.180783
    3.900000    4.457371    3.798272    5.327108
    4.000000    4.648920    4.010612    5.149606
    4.100000    4.846886    4.129181    5.006934
    4.200000    5.049809    4.276998    5.193242
    4.300000    5.212625    4.474356    5.135978
    4.400000    5.576441    4.625692    5.255369
    4.500000    5.835384    4.684054    5.554423
    4.600000    5.881483    4.650036    5.712405
    4.700000    6.357717    4.899949    5.845284
    4.800000    6.693877    5.224215    6.048317
    4.900000    6.673865    5.472971    6.162202
    5.000000    6.845265    5.528057    6.465911
    5.100000    7.162789    5.647464    6.895801
    5.200000    7.212556    5.726377    7.123107
    5.300000    7.172221    5.821511    7.327947
    5.400000    7.332323    6.145019    7.671588
    5.500000    7.408013    6.291859    7.707789
    5.600000    7.643674    6.503387    7.634216
    5.700000    8.004653    6.865902    7.598906
    5.800000    8.195975    6.975049    7.617036
    5.900000    8.182570    7.002368    7.581975
    6.000000    8.303533    7.208542    7.657338
    6.100000    8.340566    7.280769    7.741695
    6.200000    8.221228    7.158581    7.588966
    6.300000    8.187335    7.105515    7.583751
    6.400000    8.242772    7.184140    7.499615
    6.500000    8.380678    7.372244    7.357105
    6.600000    8.302178    7.364687    7.553106
    6.700000    8.307173    7.383320    7.447821
    6.800000    8.310529    7.402349    7.439876
    6.900000    7.905023    7.301965    7.376413
    7.000000    7.597314    7.245743    7.213072
    7.100000    7.479634    7.412182    7.257381
    7.200000    7.376779    7.507895    7.157230
    7.300000    7.163846    7.397164    7.015488
    7.400000    7.022871    7.217095    6.684917
    7.500000    6.950267    7.075002    6.354689
    7.600000    6.790415    6.892317    6.018577
    7.700000    6.623071    6.798020    5.862377
    7.800000    6.496046    6.679880    5.955719
    7.900000    6.266936    6.544763    5.887446
    8.000000    6.013819    6.255839    5.783475
    8.100000    5.853634    6.098041    5.553719
    8.200000    5.709050    5.995876    5.270818
    8.300000    5.490069    5.811673    5.117540
    8.400000    5.263044    5.705761    5.029542
    8.500000    4.975075    5.669586    4.954971
    8.600000    4.797205    5.540018    4.774321
    8.700000    4.661345    5.424501    4.626857
    8.800000    4.607921    5.163963    4.540393
    8.900000    4.445324    4.851038    4.377289
    9.000000    4.327015    4.602790    4.286746
    9.100000    4.320223    4.467741    4.203047
    9.200000    4.206095    4.406907    4.090591
    9.300000    4.092712    4.285792    4.036891
    9.400000    4.004053    4.201295    4.040654
    9.500000    3.881653    4.209364    3.943180
    9.600000    3.763118    4.183402    3.837229
    9.700000    3.576916    4.110537    3.826943
    9.800000    3.491234    3.918388    3.770698
    9.900000    3.510837    3.828487    3.668960
   10.000000    3.388988    3.936375    3.673175
   10.100000    3.316113    3.940469    3.624544
   10.200000    3.301355    3.822383    3.502267
   10.300000    3.255270    3.668418    3.433421
   10.400000    3.260833    3.576477    3.371912
   10.500000    3.172714    3.556138    3.275895
   10.600000    3.131530    3.473281    3.215954
   10.700000    3.040545    3.242082    3.234836
   10.800000    2.928417    3.119256    3.234452
   10.900000    2.813869    3.126041    3.138754
   11.000000    2.778646    3.130273    3.055195
   11.100000    2.798000    3.046132    2.964100
   11.200000    2.744357    2.889553    2.918888
   11.300000    2.632488    2.806653    2.919060
   11.400000    2.550125    2.803505    2.811814
   11.500000    2.473308    2.679877    2.727011
   11.600000    2.367679    2.578347    2.642891
   11.700000    2.222008    2.537224    2.547607
   11.800000    2.155420    2.504084    2.471084
   11.900000    2.176646    2.419507    2.385309
   12.000000    2.133540    2.320228    2.342020
   12.100000    2.022568    2.262115    2.311467
   12.200000    1.981211    2.235851    2.270930
   12.500000    1.887307    2.088949    2.073572
   13.000000    1.650900    1.810715    1.831203
   13.500000    1.456333    1.594710    1.560919
   14.000000    1.196054    1.326431    1.333943
   14.500000    0.964908    1.110933    1.062596
   15.000000    0.851265    0.993334    0.860487
   15.500000    0.795492    0.856873    0.757205
   16.000000    0.719067    0.756950    0.701784
   16.500000    0.626746    0.669993    0.643777
   17.000000    0.605028    0.592578    0.589900
   17.500000    0.521779    0.548644    0.540119
   18.000000    0.472213    0.480686    0.463073
   18.500000    0.405903    0.419937    0.405738
   19.000000    0.363026    0.361611    0.383335
   19.500000    0.331040    0.307667    0.320521
   20.000000    0.365824    0.329672    0.381840
```

Every transition under 30 eV was moved up by the 0.917 eV that brings the gap to HSE06's, with its dipole kept, and ε₁ was found again. That takes the mean static permittivity from 6.12 to 5.44, with principal values from 5.13 to 5.68.

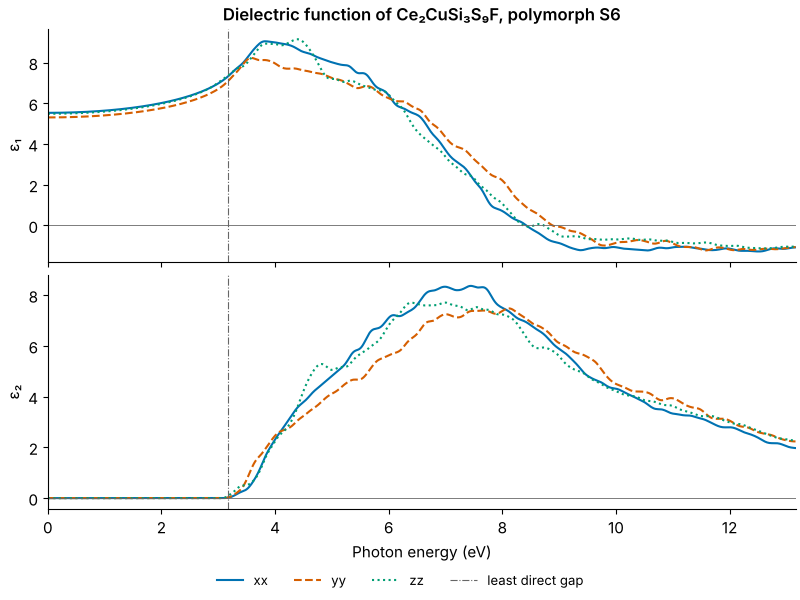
The real (top) and imaginary (bottom) diagonal parts of the dielectric tensor from independent transitions in r²SCAN+rVV10+U, moved up by 0.92 eV to HSE06's gap, smoothed by 0.05 eV.

The table gives the tensor that results, in the axes above, each value as a mean over 0.02 eV. The complex index is n + ik = √ε, the absorption coefficient is α = 4πk/λ, and the reflectance face on is |(√ε − 1)/(√ε + 1)|². In the table n, k and α are those of the mean of the tensor's diagonal, and R is the mean over its three principal polarisations.

| Energy (eV) | ε₁ xx | ε₁ yy | ε₁ zz | ε₁ xy | ε₁ xz | ε₁ yz | ε₂ xx | ε₂ yy | ε₂ zz | ε₂ xy | ε₂ xz | ε₂ yz | n | k | α (1/µm) | R (%) |
| --- | --- | --- | --- | --- | --- | --- | --- | --- | --- | --- | --- | --- | --- | --- | --- | --- |
| 0.0 | 5.53 | 5.31 | 5.49 | -0.07 | -0.02 | 0.24 | 0.00 | 0.00 | 0.00 | 0.00 | 0.00 | 0.00 | 2.333 | 0.000 | 0.00 | 16.0 |
| 0.5 | 5.56 | 5.33 | 5.51 | -0.07 | -0.02 | 0.25 | 0.00 | 0.00 | 0.00 | 0.00 | 0.00 | 0.00 | 2.338 | 0.000 | 0.00 | 16.1 |
| 1.0 | 5.64 | 5.41 | 5.60 | -0.07 | -0.02 | 0.25 | 0.00 | 0.00 | 0.00 | 0.00 | 0.00 | 0.00 | 2.355 | 0.000 | 0.00 | 16.3 |
| 1.5 | 5.79 | 5.54 | 5.74 | -0.08 | -0.02 | 0.26 | 0.00 | 0.00 | 0.00 | 0.00 | 0.00 | 0.00 | 2.385 | 0.000 | 0.00 | 16.7 |
| 2.0 | 6.02 | 5.76 | 5.97 | -0.09 | -0.01 | 0.28 | 0.00 | 0.00 | 0.00 | 0.00 | 0.00 | 0.00 | 2.432 | 0.000 | 0.00 | 17.4 |
| 2.2 | 6.14 | 5.88 | 6.10 | -0.09 | -0.01 | 0.29 | 0.00 | 0.00 | 0.00 | 0.00 | 0.00 | 0.00 | 2.457 | 0.000 | 0.00 | 17.8 |
| 2.3 | 6.21 | 5.94 | 6.17 | -0.09 | -0.01 | 0.30 | 0.00 | 0.00 | 0.00 | 0.00 | 0.00 | 0.00 | 2.471 | 0.000 | 0.00 | 18.0 |
| 2.4 | 6.29 | 6.02 | 6.25 | -0.10 | -0.01 | 0.30 | 0.00 | 0.00 | 0.00 | 0.00 | 0.00 | 0.00 | 2.487 | 0.000 | 0.00 | 18.2 |
| 2.5 | 6.37 | 6.10 | 6.34 | -0.10 | 0.00 | 0.31 | 0.00 | 0.00 | 0.00 | 0.00 | 0.00 | 0.00 | 2.504 | 0.000 | 0.00 | 18.4 |
| 2.6 | 6.46 | 6.19 | 6.44 | -0.10 | 0.00 | 0.32 | 0.00 | 0.00 | 0.00 | 0.00 | 0.00 | 0.00 | 2.523 | 0.000 | 0.00 | 18.7 |
| 2.7 | 6.57 | 6.29 | 6.55 | -0.11 | 0.01 | 0.32 | 0.00 | 0.00 | 0.00 | 0.00 | 0.00 | 0.00 | 2.544 | 0.000 | 0.00 | 19.0 |
| 2.8 | 6.69 | 6.41 | 6.67 | -0.11 | 0.01 | 0.33 | 0.00 | 0.00 | 0.00 | 0.00 | 0.00 | 0.00 | 2.567 | 0.000 | 0.00 | 19.3 |
| 2.9 | 6.82 | 6.54 | 6.82 | -0.12 | 0.03 | 0.34 | 0.00 | 0.00 | 0.00 | 0.00 | 0.00 | 0.00 | 2.594 | 0.000 | 0.00 | 19.7 |
| 3.0 | 6.97 | 6.70 | 7.01 | -0.12 | 0.05 | 0.36 | 0.00 | 0.00 | 0.00 | 0.00 | 0.00 | 0.00 | 2.626 | 0.000 | 0.00 | 20.1 |
| 3.1 | 7.16 | 6.90 | 7.23 | -0.13 | 0.07 | 0.38 | 0.00 | 0.00 | 0.00 | 0.00 | 0.00 | 0.00 | 2.664 | 0.000 | 0.00 | 20.6 |
| 3.2 | 7.39 | 7.17 | 7.40 | -0.14 | 0.09 | 0.40 | 0.02 | 0.03 | 0.16 | 0.00 | 0.05 | 0.02 | 2.705 | 0.013 | 0.44 | 21.2 |
| 3.3 | 7.67 | 7.47 | 7.69 | -0.14 | 0.14 | 0.43 | 0.12 | 0.17 | 0.29 | 0.02 | 0.13 | 0.07 | 2.759 | 0.035 | 1.17 | 21.9 |
| 3.4 | 7.87 | 7.78 | 7.77 | -0.22 | 0.02 | 0.37 | 0.25 | 0.33 | 0.52 | 0.03 | 0.24 | 0.13 | 2.795 | 0.066 | 2.26 | 22.4 |
| 3.5 | 8.19 | 8.16 | 7.94 | -0.25 | -0.05 | 0.30 | 0.32 | 0.70 | 0.48 | -0.09 | 0.15 | 0.09 | 2.847 | 0.088 | 3.13 | 23.1 |
| 3.6 | 8.58 | 8.26 | 8.30 | -0.18 | 0.02 | 0.27 | 0.60 | 1.27 | 0.63 | -0.09 | 0.15 | 0.03 | 2.899 | 0.144 | 5.25 | 23.8 |
| 3.7 | 8.88 | 8.11 | 8.68 | -0.19 | 0.00 | 0.27 | 0.97 | 1.60 | 0.90 | -0.11 | 0.25 | -0.05 | 2.931 | 0.197 | 7.40 | 24.3 |
| 3.8 | 9.08 | 8.15 | 8.97 | -0.16 | -0.13 | 0.31 | 1.52 | 1.83 | 1.45 | -0.11 | 0.25 | -0.16 | 2.967 | 0.270 | 10.38 | 24.9 |
| 3.9 | 9.02 | 8.09 | 8.90 | -0.21 | -0.10 | 0.49 | 1.95 | 2.18 | 1.90 | -0.12 | 0.20 | -0.25 | 2.964 | 0.339 | 13.41 | 25.1 |
| 4.0 | 9.00 | 7.98 | 8.94 | -0.16 | -0.15 | 0.68 | 2.32 | 2.48 | 2.24 | -0.20 | 0.34 | -0.15 | 2.966 | 0.396 | 16.04 | 25.3 |
| 4.1 | 8.94 | 7.76 | 8.82 | -0.09 | -0.37 | 0.70 | 2.63 | 2.65 | 2.55 | -0.12 | 0.31 | 0.02 | 2.950 | 0.442 | 18.39 | 25.3 |
| 4.2 | 8.90 | 7.69 | 8.92 | -0.15 | -0.47 | 0.60 | 2.96 | 2.71 | 2.72 | -0.08 | 0.18 | 0.01 | 2.954 | 0.474 | 20.16 | 25.5 |
| 4.3 | 8.82 | 7.72 | 9.07 | -0.26 | -0.51 | 0.79 | 3.29 | 2.83 | 3.07 | -0.08 | -0.01 | -0.12 | 2.967 | 0.516 | 22.49 | 25.8 |
| 4.4 | 8.66 | 7.69 | 9.19 | -0.32 | -0.38 | 1.04 | 3.60 | 3.08 | 3.61 | -0.28 | -0.14 | 0.11 | 2.974 | 0.577 | 25.75 | 26.1 |
| 4.5 | 8.51 | 7.61 | 9.03 | -0.16 | -0.33 | 0.99 | 3.77 | 3.22 | 4.24 | -0.40 | -0.05 | 0.44 | 2.963 | 0.632 | 28.82 | 26.3 |
| 4.6 | 8.46 | 7.57 | 8.69 | -0.03 | -0.47 | 0.75 | 4.00 | 3.43 | 4.74 | -0.39 | -0.16 | 0.58 | 2.952 | 0.687 | 32.04 | 26.5 |
| 4.7 | 8.32 | 7.49 | 8.26 | 0.09 | -0.37 | 0.56 | 4.26 | 3.57 | 5.12 | -0.36 | -0.36 | 0.48 | 2.927 | 0.737 | 35.10 | 26.6 |
| 4.8 | 8.21 | 7.47 | 7.73 | 0.15 | -0.23 | 0.61 | 4.42 | 3.76 | 5.32 | -0.21 | -0.44 | 0.34 | 2.899 | 0.777 | 37.78 | 26.6 |
| 4.9 | 8.10 | 7.37 | 7.26 | 0.08 | -0.01 | 0.76 | 4.63 | 3.97 | 5.20 | -0.14 | -0.45 | 0.35 | 2.867 | 0.802 | 39.85 | 26.5 |
| 5.0 | 8.02 | 7.23 | 7.19 | 0.08 | 0.09 | 0.86 | 4.81 | 4.12 | 5.00 | -0.15 | -0.29 | 0.50 | 2.853 | 0.814 | 41.24 | 26.3 |
| 5.1 | 7.94 | 7.18 | 7.19 | 0.08 | 0.09 | 0.80 | 5.00 | 4.23 | 5.16 | -0.08 | -0.23 | 0.73 | 2.854 | 0.840 | 43.44 | 26.5 |
| 5.2 | 7.86 | 7.09 | 7.01 | 0.00 | 0.15 | 0.62 | 5.18 | 4.45 | 5.16 | -0.10 | -0.16 | 0.75 | 2.842 | 0.868 | 45.72 | 26.6 |
| 5.3 | 7.88 | 6.95 | 7.14 | 0.01 | 0.13 | 0.63 | 5.51 | 4.60 | 5.21 | -0.11 | 0.00 | 0.76 | 2.851 | 0.896 | 48.13 | 26.9 |
| 5.4 | 7.56 | 6.76 | 7.07 | 0.04 | -0.04 | 0.53 | 5.84 | 4.69 | 5.52 | -0.11 | 0.03 | 0.84 | 2.832 | 0.945 | 51.71 | 27.2 |
| 5.5 | 7.46 | 6.75 | 6.91 | -0.04 | -0.08 | 0.47 | 5.85 | 4.64 | 5.68 | -0.02 | -0.09 | 0.82 | 2.821 | 0.956 | 53.28 | 27.2 |
| 5.6 | 7.49 | 6.86 | 6.82 | -0.14 | 0.01 | 0.47 | 6.27 | 4.85 | 5.81 | -0.17 | -0.14 | 0.82 | 2.836 | 0.995 | 56.47 | 27.7 |
| 5.7 | 7.08 | 6.81 | 6.73 | -0.04 | 0.07 | 0.51 | 6.66 | 5.17 | 6.02 | -0.25 | -0.04 | 0.92 | 2.825 | 1.052 | 60.80 | 28.1 |
| 5.8 | 6.74 | 6.58 | 6.63 | 0.01 | 0.00 | 0.36 | 6.67 | 5.44 | 6.14 | -0.26 | 0.00 | 1.08 | 2.799 | 1.087 | 63.91 | 28.2 |
| 5.9 | 6.66 | 6.37 | 6.65 | 0.07 | -0.04 | 0.20 | 6.81 | 5.52 | 6.42 | -0.27 | -0.01 | 1.08 | 2.795 | 1.118 | 66.86 | 28.5 |
| 6.0 | 6.42 | 6.25 | 6.45 | 0.12 | 0.00 | 0.03 | 7.13 | 5.63 | 6.84 | -0.26 | -0.06 | 1.06 | 2.784 | 1.173 | 71.35 | 29.0 |
| 6.1 | 5.97 | 6.12 | 6.11 | 0.20 | 0.08 | -0.10 | 7.24 | 5.72 | 7.08 | -0.23 | 0.06 | 0.93 | 2.747 | 1.216 | 75.18 | 29.2 |
| 6.2 | 5.81 | 6.10 | 5.88 | 0.22 | -0.07 | -0.12 | 7.14 | 5.78 | 7.28 | -0.16 | 0.17 | 0.79 | 2.730 | 1.233 | 77.50 | 29.3 |
| 6.3 | 5.71 | 6.09 | 5.54 | 0.22 | -0.22 | -0.09 | 7.29 | 6.09 | 7.62 | -0.16 | 0.14 | 0.72 | 2.725 | 1.284 | 82.00 | 29.8 |
| 6.4 | 5.54 | 5.85 | 4.99 | 0.32 | -0.34 | -0.07 | 7.40 | 6.30 | 7.73 | -0.10 | 0.02 | 0.69 | 2.688 | 1.329 | 86.18 | 30.1 |
| 6.5 | 5.46 | 5.75 | 4.62 | 0.26 | -0.32 | -0.08 | 7.60 | 6.45 | 7.65 | 0.06 | -0.15 | 0.63 | 2.667 | 1.356 | 89.33 | 30.3 |
| 6.6 | 5.22 | 5.58 | 4.35 | 0.21 | -0.21 | 0.02 | 7.94 | 6.79 | 7.59 | 0.03 | -0.20 | 0.58 | 2.650 | 1.405 | 93.96 | 30.7 |
| 6.7 | 4.77 | 5.14 | 4.13 | 0.18 | -0.20 | 0.08 | 8.17 | 6.98 | 7.60 | 0.07 | -0.21 | 0.62 | 2.607 | 1.455 | 98.78 | 31.0 |
| 6.8 | 4.39 | 4.93 | 3.89 | 0.22 | -0.15 | 0.12 | 8.16 | 6.98 | 7.59 | 0.02 | -0.24 | 0.72 | 2.566 | 1.476 | 101.74 | 31.1 |
| 6.9 | 4.12 | 4.70 | 3.72 | 0.29 | -0.16 | 0.00 | 8.29 | 7.17 | 7.64 | 0.22 | -0.26 | 0.78 | 2.543 | 1.514 | 105.89 | 31.4 |
| 7.0 | 3.70 | 4.34 | 3.37 | 0.08 | -0.08 | -0.01 | 8.35 | 7.27 | 7.74 | 0.35 | -0.36 | 0.72 | 2.496 | 1.559 | 110.60 | 31.8 |
| 7.1 | 3.33 | 4.00 | 3.06 | -0.11 | 0.05 | 0.00 | 8.26 | 7.19 | 7.62 | 0.28 | -0.30 | 0.76 | 2.438 | 1.576 | 113.43 | 31.8 |
| 7.2 | 3.13 | 3.86 | 2.87 | -0.16 | 0.06 | -0.05 | 8.18 | 7.11 | 7.58 | 0.12 | -0.20 | 0.74 | 2.407 | 1.584 | 115.58 | 31.8 |
| 7.3 | 2.94 | 3.79 | 2.57 | -0.09 | 0.00 | 0.04 | 8.22 | 7.15 | 7.52 | 0.06 | -0.15 | 0.73 | 2.381 | 1.603 | 118.59 | 31.9 |
| 7.4 | 2.65 | 3.58 | 2.48 | -0.07 | -0.10 | 0.03 | 8.37 | 7.36 | 7.35 | 0.11 | -0.19 | 0.91 | 2.358 | 1.631 | 122.34 | 32.2 |
| 7.5 | 2.19 | 3.24 | 2.36 | -0.15 | -0.08 | -0.12 | 8.34 | 7.38 | 7.54 | 0.10 | -0.37 | 0.95 | 2.321 | 1.670 | 126.96 | 32.7 |
| 7.6 | 1.93 | 3.02 | 1.96 | -0.15 | 0.13 | -0.15 | 8.29 | 7.38 | 7.49 | 0.05 | -0.40 | 0.91 | 2.276 | 1.696 | 130.62 | 33.0 |
| 7.7 | 1.46 | 2.75 | 1.80 | -0.21 | 0.20 | -0.17 | 8.34 | 7.40 | 7.42 | 0.04 | -0.25 | 0.96 | 2.234 | 1.728 | 134.87 | 33.5 |
| 7.8 | 0.94 | 2.47 | 1.48 | -0.19 | 0.18 | -0.25 | 7.99 | 7.33 | 7.41 | -0.08 | -0.22 | 1.04 | 2.165 | 1.749 | 138.26 | 33.7 |
| 7.9 | 0.83 | 2.38 | 1.28 | -0.12 | 0.21 | -0.35 | 7.63 | 7.23 | 7.22 | -0.06 | -0.18 | 1.05 | 2.122 | 1.734 | 138.86 | 33.4 |
| 8.0 | 0.72 | 2.24 | 1.09 | -0.15 | 0.18 | -0.52 | 7.50 | 7.38 | 7.26 | -0.01 | -0.11 | 1.12 | 2.103 | 1.754 | 142.21 | 33.8 |
| 8.1 | 0.53 | 1.89 | 0.77 | -0.27 | 0.12 | -0.73 | 7.39 | 7.50 | 7.16 | -0.07 | -0.14 | 0.95 | 2.060 | 1.784 | 146.47 | 34.4 |
| 8.2 | 0.31 | 1.46 | 0.44 | -0.20 | 0.19 | -0.70 | 7.20 | 7.42 | 7.04 | -0.25 | -0.20 | 0.76 | 2.000 | 1.805 | 150.06 | 34.8 |
| 8.3 | 0.23 | 1.20 | 0.11 | -0.06 | 0.27 | -0.64 | 7.04 | 7.24 | 6.75 | -0.23 | -0.13 | 0.76 | 1.942 | 1.805 | 151.85 | 34.8 |
| 8.4 | 0.05 | 0.95 | -0.05 | -0.05 | 0.30 | -0.68 | 6.97 | 7.11 | 6.40 | -0.17 | -0.05 | 0.79 | 1.891 | 1.805 | 153.71 | 34.8 |
| 8.5 | -0.16 | 0.74 | -0.07 | -0.06 | 0.26 | -0.77 | 6.81 | 6.92 | 6.06 | -0.15 | 0.08 | 0.78 | 1.840 | 1.793 | 154.48 | 34.7 |
| 8.6 | -0.31 | 0.62 | 0.06 | -0.13 | 0.13 | -0.87 | 6.65 | 6.81 | 5.88 | -0.21 | 0.13 | 0.71 | 1.813 | 1.778 | 155.01 | 34.5 |
| 8.7 | -0.49 | 0.38 | 0.08 | -0.01 | 0.04 | -0.93 | 6.52 | 6.72 | 5.94 | -0.35 | 0.06 | 0.59 | 1.786 | 1.790 | 157.84 | 34.8 |
| 8.8 | -0.70 | 0.17 | -0.14 | 0.16 | 0.05 | -0.94 | 6.31 | 6.57 | 5.91 | -0.24 | 0.00 | 0.51 | 1.739 | 1.802 | 160.69 | 35.3 |
| 8.9 | -0.80 | -0.05 | -0.28 | 0.13 | 0.06 | -0.97 | 6.05 | 6.30 | 5.79 | -0.08 | -0.01 | 0.38 | 1.685 | 1.794 | 161.82 | 35.5 |
| 9.0 | -0.86 | -0.05 | -0.51 | 0.00 | 0.05 | -0.87 | 5.88 | 6.10 | 5.61 | -0.07 | -0.05 | 0.27 | 1.645 | 1.782 | 162.57 | 35.5 |
| 9.1 | -0.97 | -0.14 | -0.56 | 0.02 | 0.12 | -0.81 | 5.73 | 6.02 | 5.31 | -0.18 | -0.04 | 0.33 | 1.606 | 1.771 | 163.34 | 35.4 |
| 9.2 | -1.10 | -0.28 | -0.54 | 0.09 | 0.12 | -0.89 | 5.52 | 5.85 | 5.14 | -0.11 | 0.00 | 0.31 | 1.566 | 1.758 | 163.94 | 35.4 |
| 9.3 | -1.17 | -0.30 | -0.52 | 0.01 | 0.13 | -0.89 | 5.30 | 5.71 | 5.03 | -0.07 | 0.03 | 0.22 | 1.537 | 1.740 | 164.04 | 35.2 |
| 9.4 | -1.24 | -0.41 | -0.58 | -0.06 | 0.09 | -0.85 | 5.02 | 5.68 | 4.97 | -0.14 | 0.10 | 0.19 | 1.506 | 1.735 | 165.28 | 35.4 |
| 9.5 | -1.14 | -0.57 | -0.68 | -0.01 | -0.01 | -0.91 | 4.81 | 5.56 | 4.81 | -0.27 | 0.09 | 0.20 | 1.471 | 1.720 | 165.65 | 35.3 |
| 9.6 | -1.10 | -0.72 | -0.66 | 0.14 | -0.03 | -0.95 | 4.69 | 5.45 | 4.64 | -0.27 | 0.00 | 0.07 | 1.443 | 1.706 | 166.02 | 35.2 |
| 9.7 | -1.08 | -0.95 | -0.68 | 0.20 | -0.01 | -0.90 | 4.61 | 5.22 | 4.56 | -0.17 | -0.01 | -0.03 | 1.410 | 1.701 | 167.19 | 35.4 |
| 9.8 | -1.13 | -1.00 | -0.71 | 0.16 | -0.01 | -0.80 | 4.48 | 4.89 | 4.40 | -0.10 | -0.04 | -0.07 | 1.368 | 1.679 | 166.73 | 35.3 |
| 9.9 | -1.06 | -0.94 | -0.67 | 0.15 | 0.00 | -0.79 | 4.34 | 4.64 | 4.30 | -0.13 | -0.07 | -0.02 | 1.346 | 1.644 | 164.97 | 34.6 |
| 10.0 | -1.06 | -0.85 | -0.69 | 0.19 | 0.04 | -0.85 | 4.33 | 4.49 | 4.23 | -0.09 | -0.10 | -0.10 | 1.335 | 1.628 | 164.97 | 34.4 |
| 10.1 | -1.13 | -0.81 | -0.67 | 0.14 | 0.08 | -0.80 | 4.23 | 4.42 | 4.10 | -0.07 | -0.08 | -0.18 | 1.317 | 1.614 | 165.23 | 34.4 |
| 10.2 | -1.15 | -0.81 | -0.64 | 0.17 | 0.09 | -0.74 | 4.11 | 4.31 | 4.05 | -0.09 | -0.07 | -0.24 | 1.299 | 1.598 | 165.25 | 34.2 |
| 10.3 | -1.17 | -0.74 | -0.64 | 0.18 | 0.14 | -0.66 | 4.01 | 4.20 | 4.03 | -0.04 | -0.06 | -0.29 | 1.288 | 1.584 | 165.40 | 34.0 |
| 10.4 | -1.19 | -0.71 | -0.72 | 0.16 | 0.13 | -0.56 | 3.89 | 4.20 | 3.97 | -0.02 | 0.03 | -0.25 | 1.273 | 1.579 | 166.42 | 33.9 |
| 10.5 | -1.22 | -0.76 | -0.69 | 0.16 | 0.05 | -0.56 | 3.80 | 4.19 | 3.84 | -0.01 | 0.02 | -0.18 | 1.255 | 1.571 | 167.15 | 33.9 |
| 10.6 | -1.23 | -0.85 | -0.68 | 0.16 | 0.07 | -0.59 | 3.61 | 4.14 | 3.83 | 0.00 | -0.03 | -0.19 | 1.235 | 1.563 | 167.94 | 34.0 |
| 10.7 | -1.11 | -0.91 | -0.74 | 0.14 | 0.11 | -0.59 | 3.50 | 3.95 | 3.79 | 0.06 | -0.02 | -0.20 | 1.212 | 1.546 | 167.69 | 33.9 |
| 10.8 | -1.08 | -0.79 | -0.76 | 0.07 | 0.12 | -0.62 | 3.51 | 3.83 | 3.68 | 0.05 | 0.03 | -0.22 | 1.204 | 1.525 | 166.97 | 33.5 |
| 10.9 | -1.13 | -0.73 | -0.73 | 0.06 | 0.09 | -0.58 | 3.41 | 3.92 | 3.67 | -0.01 | 0.06 | -0.31 | 1.205 | 1.522 | 168.13 | 33.5 |
| 11.0 | -1.07 | -0.88 | -0.82 | 0.10 | 0.06 | -0.52 | 3.32 | 3.95 | 3.64 | -0.01 | 0.06 | -0.30 | 1.190 | 1.529 | 170.46 | 33.7 |
| 11.1 | -1.05 | -1.02 | -0.87 | 0.12 | 0.04 | -0.52 | 3.31 | 3.85 | 3.52 | 0.01 | 0.07 | -0.28 | 1.164 | 1.528 | 171.94 | 34.1 |
| 11.2 | -1.04 | -1.06 | -0.85 | 0.09 | 0.01 | -0.54 | 3.25 | 3.69 | 3.43 | 0.05 | 0.04 | -0.28 | 1.143 | 1.513 | 171.74 | 34.0 |
| 11.3 | -1.06 | -1.06 | -0.87 | 0.06 | 0.03 | -0.57 | 3.27 | 3.60 | 3.39 | 0.01 | 0.02 | -0.36 | 1.132 | 1.509 | 172.86 | 34.2 |
| 11.4 | -1.12 | -1.06 | -0.88 | 0.09 | 0.03 | -0.47 | 3.19 | 3.55 | 3.30 | 0.00 | 0.04 | -0.44 | 1.113 | 1.504 | 173.74 | 34.4 |
| 11.5 | -1.14 | -1.19 | -0.86 | 0.08 | 0.00 | -0.40 | 3.14 | 3.50 | 3.23 | 0.02 | 0.06 | -0.41 | 1.094 | 1.502 | 175.12 | 34.6 |
| 11.6 | -1.20 | -1.24 | -0.82 | 0.09 | -0.04 | -0.37 | 3.06 | 3.28 | 3.22 | 0.01 | 0.00 | -0.39 | 1.067 | 1.493 | 175.49 | 34.8 |
| 11.7 | -1.22 | -1.14 | -0.90 | 0.08 | 0.00 | -0.37 | 2.94 | 3.13 | 3.24 | 0.04 | -0.02 | -0.36 | 1.050 | 1.478 | 175.31 | 34.8 |
| 11.8 | -1.19 | -1.06 | -0.98 | 0.05 | 0.01 | -0.38 | 2.83 | 3.12 | 3.15 | 0.01 | -0.03 | -0.37 | 1.035 | 1.466 | 175.36 | 34.7 |
| 11.9 | -1.12 | -1.10 | -0.99 | 0.11 | 0.04 | -0.38 | 2.78 | 3.13 | 3.06 | 0.01 | -0.03 | -0.40 | 1.026 | 1.458 | 175.84 | 34.7 |
| 12.0 | -1.13 | -1.19 | -1.02 | 0.10 | 0.05 | -0.36 | 2.80 | 3.07 | 2.98 | 0.06 | 0.00 | -0.45 | 1.010 | 1.460 | 177.58 | 35.2 |
| 12.1 | -1.21 | -1.23 | -0.98 | 0.08 | 0.03 | -0.30 | 2.76 | 2.91 | 2.92 | 0.06 | 0.01 | -0.46 | 0.986 | 1.453 | 178.17 | 35.5 |
| 12.2 | -1.25 | -1.15 | -1.03 | 0.05 | 0.03 | -0.27 | 2.65 | 2.81 | 2.92 | 0.08 | 0.00 | -0.46 | 0.968 | 1.443 | 178.43 | 35.6 |
| 12.3 | -1.24 | -1.16 | -1.09 | 0.04 | 0.02 | -0.23 | 2.56 | 2.81 | 2.83 | 0.06 | 0.00 | -0.46 | 0.950 | 1.437 | 179.17 | 35.8 |
| 12.4 | -1.26 | -1.22 | -1.10 | 0.03 | 0.04 | -0.20 | 2.49 | 2.71 | 2.74 | 0.07 | -0.01 | -0.47 | 0.924 | 1.431 | 179.84 | 36.3 |
| 12.5 | -1.28 | -1.18 | -1.12 | 0.00 | 0.03 | -0.15 | 2.39 | 2.59 | 2.66 | 0.06 | 0.01 | -0.46 | 0.900 | 1.415 | 179.29 | 36.4 |
| 12.6 | -1.27 | -1.14 | -1.13 | -0.02 | 0.03 | -0.13 | 2.25 | 2.54 | 2.57 | 0.03 | 0.00 | -0.43 | 0.878 | 1.397 | 178.39 | 36.4 |
| 12.7 | -1.16 | -1.14 | -1.12 | 0.01 | 0.02 | -0.11 | 2.16 | 2.51 | 2.48 | -0.01 | 0.02 | -0.42 | 0.867 | 1.375 | 176.99 | 36.0 |
| 12.8 | -1.11 | -1.18 | -1.11 | 0.03 | 0.00 | -0.09 | 2.17 | 2.43 | 2.40 | 0.01 | 0.00 | -0.39 | 0.855 | 1.364 | 177.00 | 35.9 |
| 12.9 | -1.15 | -1.14 | -1.05 | 0.02 | 0.02 | -0.10 | 2.14 | 2.33 | 2.34 | 0.01 | -0.02 | -0.39 | 0.842 | 1.349 | 176.44 | 35.9 |
| 13.0 | -1.14 | -1.11 | -1.04 | 0.02 | 0.04 | -0.07 | 2.04 | 2.27 | 2.32 | 0.00 | -0.02 | -0.40 | 0.828 | 1.335 | 175.95 | 35.9 |
| 13.1 | -1.09 | -1.07 | -1.04 | 0.04 | 0.05 | -0.04 | 1.98 | 2.24 | 2.28 | -0.02 | -0.01 | -0.37 | 0.821 | 1.318 | 175.03 | 35.4 |
| 13.5 | -1.04 | -1.06 | -0.99 | 0.01 | 0.04 | -0.03 | 1.84 | 2.06 | 2.08 | 0.03 | 0.04 | -0.39 | 0.779 | 1.280 | 175.08 | 35.6 |
| 14.0 | -0.97 | -1.03 | -1.04 | 0.00 | 0.04 | 0.11 | 1.60 | 1.80 | 1.80 | 0.04 | -0.02 | -0.29 | 0.705 | 1.229 | 174.39 | 36.3 |
| 14.5 | -0.94 | -1.02 | -1.03 | 0.04 | 0.01 | 0.09 | 1.41 | 1.53 | 1.49 | 0.00 | -0.01 | -0.20 | 0.625 | 1.179 | 173.27 | 38.0 |
| 15.0 | -0.81 | -0.90 | -0.96 | 0.02 | 0.04 | 0.13 | 1.17 | 1.28 | 1.27 | 0.01 | -0.01 | -0.20 | 0.565 | 1.099 | 167.11 | 38.3 |
| 15.5 | -0.68 | -0.75 | -0.82 | 0.00 | 0.04 | 0.11 | 0.95 | 1.09 | 1.02 | 0.03 | 0.00 | -0.10 | 0.509 | 1.005 | 157.84 | 38.1 |
| 16.0 | -0.51 | -0.63 | -0.64 | 0.02 | 0.02 | 0.12 | 0.86 | 0.98 | 0.83 | 0.02 | 0.01 | -0.07 | 0.488 | 0.912 | 147.94 | 35.9 |
| 16.5 | -0.41 | -0.50 | -0.46 | 0.01 | 0.03 | 0.09 | 0.78 | 0.85 | 0.75 | 0.00 | 0.05 | -0.06 | 0.480 | 0.829 | 138.56 | 33.3 |
| 17.0 | -0.32 | -0.41 | -0.34 | 0.02 | 0.01 | 0.08 | 0.70 | 0.74 | 0.69 | 0.02 | 0.02 | -0.05 | 0.469 | 0.759 | 130.73 | 31.3 |
| 17.5 | -0.22 | -0.31 | -0.24 | -0.01 | 0.01 | 0.06 | 0.63 | 0.67 | 0.64 | 0.02 | 0.02 | -0.02 | 0.469 | 0.687 | 121.85 | 28.6 |
| 18.0 | -0.14 | -0.22 | -0.16 | -0.01 | 0.02 | 0.04 | 0.60 | 0.58 | 0.57 | 0.00 | 0.03 | 0.00 | 0.465 | 0.625 | 114.07 | 26.7 |
| 18.5 | -0.06 | -0.13 | -0.08 | 0.01 | 0.00 | 0.03 | 0.51 | 0.54 | 0.52 | -0.01 | 0.01 | -0.01 | 0.469 | 0.558 | 104.54 | 24.0 |
| 19.0 | 0.02 | -0.05 | 0.02 | 0.01 | 0.02 | 0.02 | 0.47 | 0.46 | 0.46 | 0.00 | 0.01 | -0.01 | 0.479 | 0.484 | 93.21 | 20.9 |
| 19.5 | 0.12 | 0.05 | 0.12 | 0.01 | 0.02 | 0.01 | 0.40 | 0.41 | 0.41 | 0.00 | 0.00 | -0.01 | 0.508 | 0.398 | 78.71 | 16.5 |
| 20.0 | 0.23 | 0.17 | 0.22 | 0.01 | 0.02 | 0.01 | 0.35 | 0.35 | 0.37 | 0.00 | 0.01 | -0.02 | 0.556 | 0.322 | 65.27 | 11.9 |
| 20.5 | 0.40 | 0.34 | 0.41 | 0.00 | 0.05 | -0.01 | 0.33 | 0.31 | 0.31 | 0.01 | 0.00 | -0.01 | 0.663 | 0.238 | 49.45 | 6.1 |
| 21.0 | 0.66 | 0.61 | 0.70 | 0.01 | 0.09 | -0.02 | 0.39 | 0.36 | 0.42 | 0.00 | 0.05 | -0.04 | 0.843 | 0.232 | 49.41 | 2.4 |

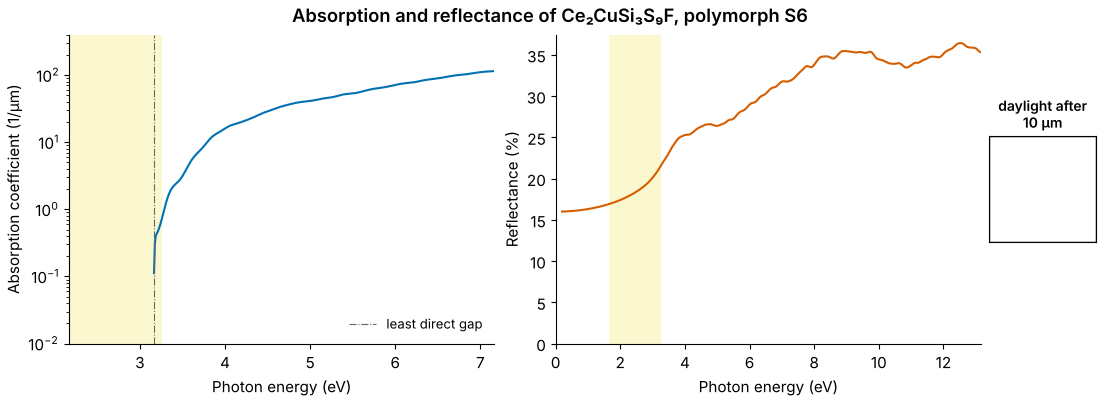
The absorption coefficient of the mean permittivity (left), and the reflectance face on as a mean over polarisations, smoothed by 0.05 eV (middle), moved up by 0.92 eV to HSE06's gap. Yellow marks the visible range. The square is the colour of daylight after 10 µm of the crystal, with no loss to reflection.

Daylight that has passed 10 µm of the crystal has the CIELAB coordinates L* 100, a* 0, b* 0, which is colourless. With no shift it has L* 79, a* 42, b* 134, which is orange. Daylight and the eye are the CIE's standards, D65 and the observer of 1931. Excitons, which are left out, absorb below the gap, and so could colour it.

These are the most prominent peaks of the mean ε₂ between bands below 13 eV, after smoothing by 0.1 eV. The shares are those of the transitions within 0.25 eV of each, by the shells on which they start and end.

| Energy (eV) | ε₂ | Largest shares |
| --- | --- | --- |
| 7.54 | 7.72 | S p → Ce f 22%, Cu d → Ce f 16% and S p → Ce d 13% |

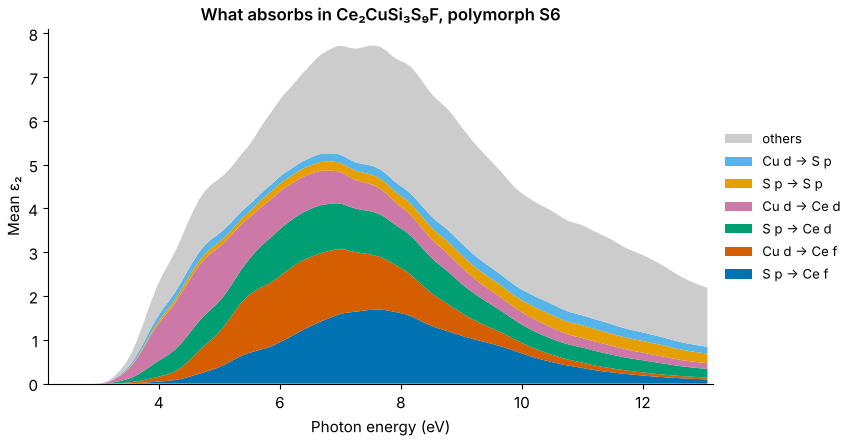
The mean ε₂, moved up by 0.92 eV to HSE06's gap, smoothed by 0.1 eV and split by the shells on which its transitions start and end. The shares are those at the coarser mesh's points, by the states' weights in the atoms' spheres.

#### Energy loss and films

A fast electron loses energy in proportion to −Im(1/ε), which peaks at a plasmon, where ε₁ passes through zero. A peak at which ε₁ stays far from zero comes from transitions between bands, and the main plasmon can lie above the range shown. Local fields, which are left out, move such peaks, and transitions above 30 eV count here only by their static part. The curve is highest near the end of its range, and isn't reliable there, since local fields can damp such a rise strongly and the calculated bands are running out.

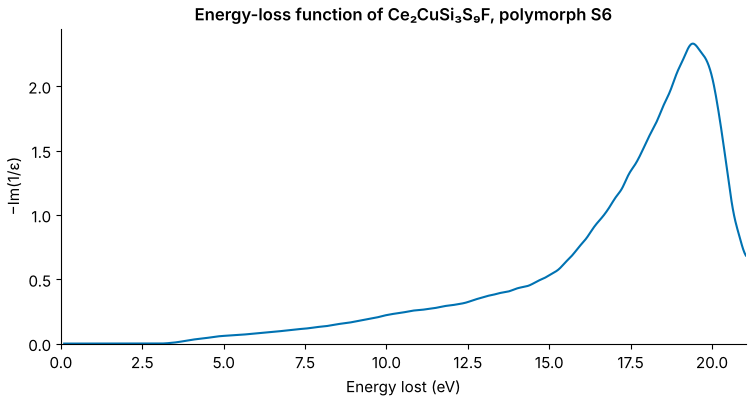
The loss function of the mean permittivity, as fast electrons would see it at small angles, moved up by 0.92 eV to HSE06's gap, smoothed by 0.1 eV.

| Peak (eV) | −Im(1/ε) | ε₁ there | ε₂ there |
| --- | --- | --- | --- |
| 19.42 | 2.33 | 0.08 | 0.41 |

A free-standing film of thickness d passes the share |(1 − r²) e^(iδ) / (1 − r² e^(2iδ))|² of the light, with r = (√ε − 1)/(√ε + 1) and δ = 2π √ε d/λ. The table gives it in %, for the mean permittivity.

| Wavelength (nm) | 50 nm | 200 nm | 1000 nm |
| --- | --- | --- | --- |
| 193 | 0.8 | 0.0 | 0.0 |
| 248 | 7.5 | 0.0 | 0.0 |
| 355 | 56.8 | 33.9 | 2.9 |
| 405 | 49.7 | 47.1 | 92.1 |
| 486 | 47.3 | 95.1 | 53.5 |
| 589 | 50.9 | 55.7 | 59.4 |
| 656 | 54.2 | 50.0 | 53.5 |
| 1064 | 72.0 | 90.0 | 52.3 |
| 1550 | 83.8 | 54.8 | 99.3 |
| 2500 | 92.9 | 56.3 | 87.5 |

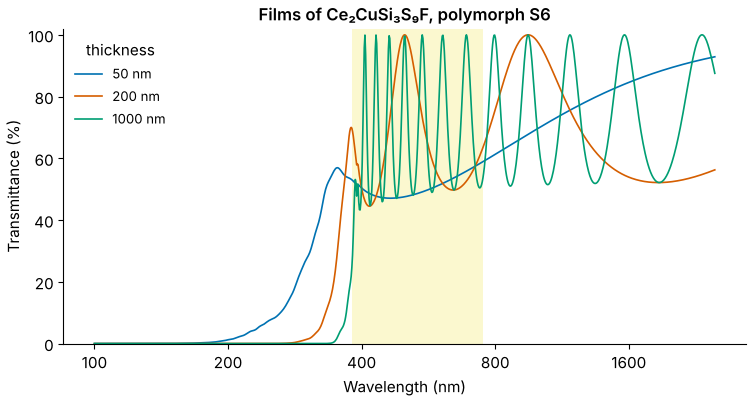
The transmittance of free-standing films of fine grains, with their interference fringes, moved up by 0.92 eV to HSE06's gap. Yellow marks the visible range.

#### Refractive index

Under the gap the principal indices are the roots of the tensor's eigenvalues, and the birefringence is the greatest less the least. The lattice's part, which lowers the index in the infrared, is left out.

| Wavelength (nm) | Least | Middle | Greatest | Mean | Birefringence |
| --- | --- | --- | --- | --- | --- |
| 405 | 2.558 | 2.668 | 2.719 | 2.648 | 0.161 |
| 486 | 2.433 | 2.533 | 2.573 | 2.513 | 0.140 |
| 589 | 2.369 | 2.463 | 2.501 | 2.444 | 0.132 |
| 656 | 2.346 | 2.438 | 2.475 | 2.420 | 0.129 |
| 1064 | 2.294 | 2.380 | 2.416 | 2.363 | 0.122 |
| 1550 | 2.278 | 2.363 | 2.398 | 2.347 | 0.120 |
| 2500 | 2.270 | 2.354 | 2.389 | 2.338 | 0.119 |
| 5000 | 2.267 | 2.350 | 2.385 | 2.334 | 0.118 |

The Abbe number is (n₅₈₉ − 1)/(n₄₈₆ − n₆₅₆) = 1.4442/0.09303 = 16. Infrared phonons and excitons, which are missing, would both lower it.

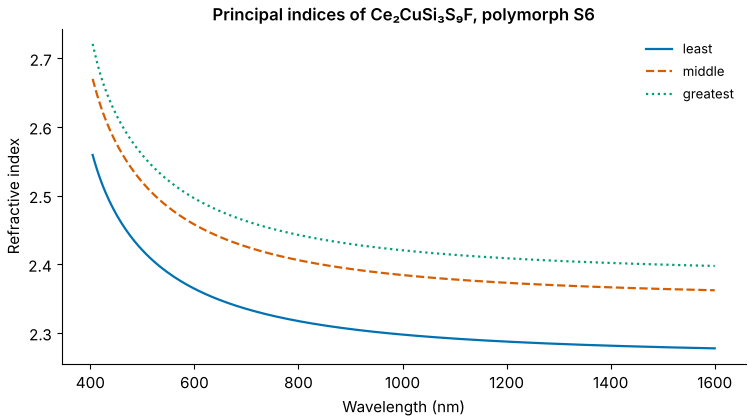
The three principal refractive indices where the crystal doesn't absorb by direct transitions, moved up by 0.92 eV to HSE06's gap. The lattice's part is left out.

Up to 2.37 eV the mean permittivity fits Sellmeier's form n² = 2.8254 + 2.6180 λ²/(λ² − 0.05882), with λ in µm, and misses by 3.3e-04 as a root mean square. From it come the group index, n − λ dn/dλ, and the dispersion of the group velocity, λ³/(2πc²) d²n/dλ². The lattice's part, which turns the dispersion negative in the infrared, is left out.

| Wavelength (nm) | Index | Group index | Dispersion (fs²/mm) |
| --- | --- | --- | --- |
| 589 | 2.445 | 2.708 | 1018 |
| 656 | 2.420 | 2.619 | 818 |
| 1064 | 2.364 | 2.428 | 385 |
| 1550 | 2.347 | 2.376 | 243 |
| 2500 | 2.338 | 2.349 | 144 |

#### As a solar absorber

A film of thickness d with a mirror behind it absorbs the share 1 − exp(−2αd) of each energy in the standard spectrum AM1.5G (ASTM G173, 1000 W/m²), which gives its short-circuit current J. Its dark current is taken as the emission of a perfect absorber with its gap of 3.1153 eV, without spin–orbit coupling, at 300 K: J₀ = 2πq (kT)³ (x² + 2x + 2) exp(−x)/(h³c²) = 1.87e-46 mA/cm², with q the electron's charge and x the gap over kT. So a weak edge lowers the current, and isn't allowed to raise the open-circuit voltage, V = kT ln(J/J₀ + 1)/q. The efficiency is the greatest power on the diode's curve, J × V × the fill factor, over the sunlight's. All the sunlight above the gap would give 1.3 mA/cm² and 3.3%, which is Shockley and Queisser's limit. Defects, reflection and transport are left out.

| Thickness (nm) | J (mA/cm²) | Share of the light above the gap (%) | V (V) | Fill factor | Efficiency (%) |
| --- | --- | --- | --- | --- | --- |
| 50 | 0.31 | 24 | 2.692 | 0.946 | 0.8 |
| 100 | 0.49 | 38 | 2.703 | 0.946 | 1.2 |
| 200 | 0.68 | 53 | 2.712 | 0.947 | 1.8 |
| 500 | 0.91 | 71 | 2.720 | 0.947 | 2.4 |
| 1000 | 1.04 | 80 | 2.723 | 0.947 | 2.7 |
| 2000 | 1.11 | 86 | 2.725 | 0.947 | 2.9 |
| 5000 | 1.15 | 89 | 2.726 | 0.947 | 3.0 |

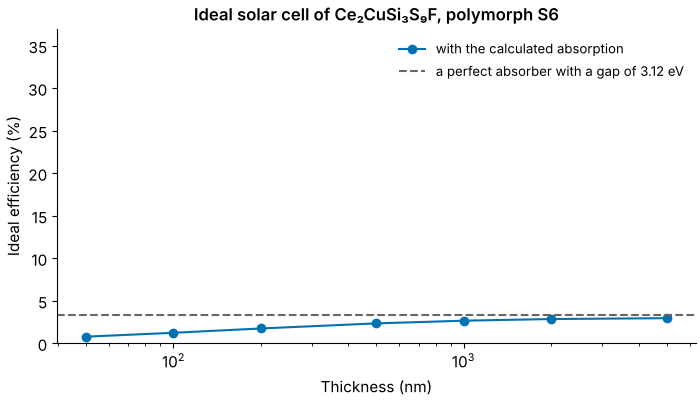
An ideal solar cell's efficiency against the film's thickness, with two passes of the light and a perfect absorber's dark current.

#### Error bars

Each value was found again from the coarser mesh's spectrum, and its error bar is the size of the change. That covers the sampling of the Brillouin zone alone. The last column has each value with r²SCAN+rVV10+U's own gap, and so shows how much it hangs on the functional. Neither covers excitons, local fields or the lattice's motion.

|  | Finer mesh | Coarser mesh | ± | With no shift |
| --- | --- | --- | --- | --- |
| Mean electronic permittivity after the shift | 5.443 | 5.457 | 0.014 | 6.121 |
| Least principal permittivity | 5.132 | 5.137 | 0.005 | 5.745 |
| Greatest principal permittivity | 5.682 | 5.711 | 0.029 | 6.408 |
| Mean index at 589 nm | 2.4442 | 2.4485 | 0.0043 | 2.6957 |
| Birefringence at 589 nm without local fields | 0.1322 | 0.1386 | 0.0064 | 0.1635 |
| Abbe number | 15.5 | 15.2 | 0.3 | – |
| Energy at which absorption first reaches 1 per µm (eV) | 3.286 | 3.171 | 0.115 | 2.402 |
| Absorption 0.5 eV above the least direct gap (1/µm) | 6.69 | 6.67 | 0.02 | 4.94 |
| Absorption 1 eV above the least direct gap (1/µm) | 19.47 | 21.65 | 2.18 | 14.97 |
| Ideal solar efficiency of a 500 nm film (%) | 2.35 | 2.59 | 0.24 | 13.54 |
| Ideal solar efficiency of a 2 µm film (%) | 2.86 | 2.97 | 0.11 | 16.25 |
| Solar limit of a perfect absorber with the same gap (%) | 3.33 | 3.33 | 0.00 | 18.61 |
| Reflectance at 589 nm (%) | 17.58 | 17.64 | 0.06 | 21.05 |

#### Limits

HSE06's gap rests on a 2×1×1 mesh alone and has no error bar, because on the other mesh the electrons didn't settle.

The least gap is 0.05 eV under the least direct one, and absorption between the two, which needs a phonon, a turned spin or both, is left out.

HSE06's own direct gap is as low as 3.12 eV at its few points, so the single shift's 3.17 eV is too high.

The filling of the f shell comes from one start, and other fillings weren't searched here.

The shift rests on HSE06. Another hybrid can give another gap, which the error bars don't cover.

Local fields differ between the axes, so they can change the birefringence by far more than its error bar here. A self-consistent response to a field includes them, and this spectrum doesn't.

Gaussians at a few k-points give the absorption just above the edge as separate bumps, and what they spill under the least direct gap is cut from ε₂ but kept in ε₁. So the onset and any thin film's efficiency are rough.

Transitions within an open shell (d–d or f–f), which are weak but can set a crystal's colour, aren't described by independent electrons. Nor are the multiplets and the pull of a hole left in such a shell, so an edge that starts on one is rough.



Further known sources of error: the limited number of empty bands.
